# Simulated properties of Na2Cu4TeCl8, polymorph F1

The nominal charges in Na2Cu4TeCl8 are Na +1, Cu +2, Te -2 and Cl -1. A structure search gave the polymorphs and their orderings their names. “The learned potential” is the interatomic potential of that search. Our DFT code, like VASP, is a plane-wave DFT code. These logs supplement a report on the compound, whose other calculations supply the inputs that aren't derived here.

F1-1, one ordering of polymorph F1, as relaxed in r²SCAN+rVV10 with no U, in fractional coordinates:
P1; a 6.791, b 7.272, c 7.735, α 108.8, β 105.7, γ 95.8
Na 0.519 0.402 0.778
Na 0.937 0.119 0.286
Cu 0.365 0.756 0.423
Cu 0.062 0.610 0.693
Cu 0.055 0.484 0.101
Cu 0.737 0.592 0.426
Te 0.974 0.934 0.763
Cl 0.235 0.026 0.562
Cl 0.251 0.496 0.484
Cl 0.261 0.570 0.965
Cl 0.761 0.352 0.549
Cl 0.651 0.847 0.359
Cl 0.755 0.373 0.110
Cl 0.239 0.103 0.085
Cl 0.719 0.833 0.915
Na has 6 or 7 Cl at 2.69–3.00 Å; Cu has 2 to 4 Te/Cl at 2.12–2.89 Å (uncounted ones from 2.87); Te–Cl contacts of 2.47–2.52 Å.
By those neighbours, the Na polyhedra share corners and edges with one another and form a three-dimensional network; the Cu polyhedra share corners and edges with one another and form sheets. All the bonds between cations and anions together form a three-dimensional network.

A calculation below may use another cell or other axes, or relax the structure again.

## Magnetism of Na2Cu4TeCl8, polymorph F1

These runs look for the magnetic ground state. They fix a Hubbard U, try several fillings of the open shells, and go on to compare spin orders where there are any to compare.

Starting structure, polymorph F1 (state F1-1), as r²SCAN+rVV10 relaxed it
atoms  volume (Å³ an atom)
15     22.709

Our DFT code, linear response in r²SCAN+U, polymorph F1, in a first state, with U in = Cu 4.0 eV, cell repeated 1×1×1
Crystal: 15 atoms, lattice volume = 340.630 Å³
Cu (atom 10 and its equivalents): n₀ = 9.8967, χ₀ = -0.0261 eV⁻¹, χ = -0.0190 eV⁻¹, U = 14.157 eV
Cu (atom 11 and its equivalents): n₀ = 9.8552, χ₀ = -0.0463 eV⁻¹, χ = -0.0289 eV⁻¹, U = 12.942 eV
Cu (atom 12 and its equivalents): n₀ = 9.8777, χ₀ = -0.0291 eV⁻¹, χ = -0.0220 eV⁻¹, U = 10.945 eV
Cu (atom 13 and its equivalents): n₀ = 9.8438, χ₀ = -0.0546 eV⁻¹, χ = -0.0342 eV⁻¹, U = 10.916 eV

Mean energy of the shell's filled levels (eV), polymorph F1, and the U at which r²SCAN+U meets HSE06: U in + (HSE06 − at U in) / (at U in + 1 − at U in)
element  measured from                       HSE06  at U in  at U in + 1  U (eV)
Cu       the mean of the filled Cl p levels  1.527  0.776    0.378        2.11

U by element, polymorph F1. The U used comes from the state before the last search, as the mean over that element's sites, and the last column is how far it moves when recalculated in that search's lowest state
element  U used (eV)  from              change (eV)
Cu       2.11         matched to HSE06  no usable value

Occupation-matrix control in r²SCAN+U, polymorph F1, Cu with 10 electrons: 1 of 1 starts converged (the shell has 1 high-spin filling), and the lowest 1 are listed
start                                     above lowest (eV an ion)  gap (eV)  moments (μB)
↑ z2 xz yz x2-y2 xy, ↓ z2 xz yz x2-y2 xy  0.0000                    1.53      Cu |m| 0.00 to 0.00

Our DFT code, U-ramping in r²SCAN+U, polymorph F1 (some columns)
ramp step   1: up U = 0.0000 eV  F+E_penalty+E_count = -45179.44793990 eV  (n_scf = 22, accepted)
ramp step   2: up U = 0.2500 eV  F+E_penalty+E_count = -45179.35716342 eV  (n_scf = 13, accepted)
ramp step   3: up U = 0.5000 eV  F+E_penalty+E_count = -45179.26845681 eV  (n_scf = 13, accepted)
ramp step   4: up U = 1.0000 eV  F+E_penalty+E_count = -45179.09706302 eV  (n_scf = 13, accepted)
ramp step   5: up U = 1.5000 eV  F+E_penalty+E_count = -45178.93338233 eV  (n_scf = 13, accepted)
ramp step   6: up U = 2.1100 eV  F+E_penalty+E_count = -45178.74360121 eV  (n_scf = 12, accepted)

The routes to the ground state at that U, polymorph F1. Each is named for its start, which the run is free to leave. The fillings tried have the nominal charge's count of electrons, or one within an electron of it. Where none of them beat the state that the search began with, an element's lowest filling is that state's
route                          E (eV)       gap (eV)  moments (μB)
lowest of all                  -45178.7436  1.53      Cu +0.00,-0.00,-0.00,+0.00
each element's lowest filling  -45178.7436  1.53      Cu +0.00,+0.00,+0.00,+0.00
Our code's search              -45178.7436  1.53      Cu +0.00,+0.00,+0.00,+0.00
U-ramping                      -45178.7436  1.53      Cu +0.00,-0.00,-0.00,+0.00

### Limits

An order is the lowest only among the collinear ones that were tried, and on the one state of the open shells that they started from. Any temperature is for classical spins with fitted couplings. For an open f shell that isn't half filled, those leave out the shell's large anisotropy, and the temperature is no prediction.

## Vibrations at the zone centre, in DFT: polymorph F1 of Na2Cu4TeCl8

The state of this polymorph that was run is F1-1.

### The relaxed cell

Frequencies are curvatures of the energy at its minimum, and a low one moves a lot with a small error in the structure. So the cell and the atoms were relaxed again with the settings that give the forces: r²SCAN+rVV10 in our DFT code, with projector-augmented waves up to 500 eV and a mesh of 5×5×4 k-points through Γ. All the runs here are without spin polarisation or spin–orbit coupling. Our DFT code's steps follow, between which the energy can also shift slightly as the basis follows the cell. The aim was forces under 0.004 eV/Å and stresses under 0.01 GPa.

| Step | Energy above the lowest (meV/atom) | Largest force component (eV/Å) | Pressure (GPa) |
| --- | --- | --- | --- |
| 1 | 3.692 | 0.0193 | 0.102 |
| 2 | 3.662 | 0.0114 | 0.011 |
| 3 | 3.655 | 0.0124 | -0.010 |
| 4 | 3.644 | 0.0122 | -0.013 |
| 5 | 3.602 | 0.0163 | -0.003 |
| 6 | 3.512 | 0.0447 | 0.007 |
| 7 | 3.249 | 0.1114 | 0.078 |
| 8 | 2.169 | 0.0552 | 0.034 |
| 9 | 1.399 | 0.0656 | 0.040 |
| 10 | 0.728 | 0.0958 | 0.030 |
| 11 | 0.378 | 0.0412 | 0.019 |
| 12 | 0.193 | 0.0481 | 0.032 |
| 13 | 0.194 | 0.0518 | -0.022 |
| 14 | 0.170 | 0.0425 | -0.026 |
| 15 | 0.074 | 0.0186 | -0.003 |
| 16 | 0.063 | 0.0207 | 0.018 |
| 17 | 0.050 | 0.0056 | -0.001 |
| 18 | 0.046 | 0.0024 | 0.002 |
| 19 | 0.045 | 0.0021 | 0.001 |
| 20 | 0.000 | 0.0021 | 0.002 |

The volume went from 22.709 to 22.894 Å³ per atom. The total energy at rest is -3011.1459 eV per atom, which compares only with runs of the same build and settings. The space group is P1 and the point group 1. The gap on this mesh is 0.90 eV. The primitive cell that it returned, averaged over that symmetry, has these vectors, as rows in Å. They fix the Cartesian axes x, y and z of every tensor below:

```
 6.8603   0.0051   0.0927
-0.7340   7.2172   0.0084
-2.0276  -2.6923   6.9011
```

| Atom | Fractional coordinates in the primitive cell |
| --- | --- |
| Na1 | 0.52512 0.40835 0.79318 |
| Na2 | 0.91135 0.10885 0.27276 |
| Cl1 | 0.22035 0.03324 0.55488 |
| Cl2 | 0.25975 0.50596 0.49219 |
| Cl3 | 0.24293 0.56124 0.95804 |
| Cl4 | 0.75385 0.35092 0.54313 |
| Cl5 | 0.63829 0.84023 0.34433 |
| Cl6 | 0.78914 0.39281 0.11420 |
| Cl7 | 0.21826 0.11148 0.07617 |
| Cl8 | 0.69898 0.83506 0.90111 |
| Cu1 | 0.36140 0.77487 0.42863 |
| Cu2 | 0.04799 0.60387 0.69482 |
| Cu3 | 0.14257 0.44557 0.16195 |
| Cu4 | 0.75565 0.59692 0.41736 |
| Te1 | 0.95516 0.92660 0.74401 |

### Displaced cells and force constants

Each atom that symmetry doesn't relate to an earlier one was moved by 0.015 Å, in as many directions as its site's symmetry needs, and in both senses unless symmetry turns one into the other. That takes 90 cells, where there would be 90 without symmetry. Our DFT code returned these energies in eV (at zero smearing) and forces along x, y and z in eV/Å, with the shifts in Å:

```
at rest; energy -45167.188192
Na1 -0.00023 0.00075 -0.00015
Na2 0.00046 0.00086 -0.00111
Cl1 -0.00024 -0.00122 -0.00013
Cl2 0.00142 0.00099 -0.00018
Cl3 0.00041 -0.00018 -0.00020
Cl4 -0.00048 0.00049 0.00084
Cl5 -0.00123 -0.00085 0.00051
Cl6 -0.00057 0.00014 0.00025
Cl7 0.00077 -0.00047 0.00126
Cl8 -0.00119 -0.00030 0.00068
Cu1 0.00012 0.00010 0.00132
Cu2 -0.00024 -0.00081 0.00045
Cu3 0.00035 -0.00076 -0.00070
Cu4 -0.00039 -0.00010 -0.00079
Te1 0.00107 0.00135 -0.00207

Na1 moved by 0.01500 0.00001 0.00020; energy -45167.187912
Na1 -0.03705 0.00737 0.00467
Na2 0.00203 0.00005 -0.00070
Cl1 0.00011 -0.00096 0.00132
Cl2 0.00259 -0.00102 0.00191
Cl3 0.01401 -0.00442 -0.00772
Cl4 0.00890 -0.00079 -0.00879
Cl5 -0.00112 -0.00052 0.00059
Cl6 0.00196 -0.00400 0.00703
Cl7 -0.00011 -0.00101 0.00022
Cl8 -0.00268 -0.00091 0.00151
Cu1 -0.00117 0.00013 0.00085
Cu2 0.00396 -0.00061 0.00272
Cu3 0.00311 0.00053 -0.00041
Cu4 -0.00041 0.00208 -0.00051
Te1 0.00585 0.00407 -0.00268

Na1 moved by -0.01500 -0.00001 -0.00020; energy -45167.187918
Na1 0.03702 -0.00621 -0.00496
Na2 -0.00111 0.00167 -0.00152
Cl1 -0.00063 -0.00155 -0.00164
Cl2 0.00023 0.00307 -0.00234
Cl3 -0.01416 0.00437 0.00784
Cl4 -0.00933 0.00184 0.00992
Cl5 -0.00134 -0.00118 0.00042
Cl6 -0.00309 0.00418 -0.00630
Cl7 0.00165 0.00008 0.00230
Cl8 0.00032 0.00032 -0.00016
Cu1 0.00141 0.00008 0.00179
Cu2 -0.00444 -0.00099 -0.00185
Cu3 -0.00243 -0.00206 -0.00097
Cu4 -0.00036 -0.00228 -0.00108
Te1 -0.00374 -0.00137 -0.00145

Na1 moved by -0.00152 0.01492 0.00002; energy -45167.188088
Na1 0.01029 -0.01382 0.00478
Na2 0.00065 0.00094 -0.00054
Cl1 -0.00189 -0.00149 0.00183
Cl2 -0.00022 0.00254 -0.00222
Cl3 -0.00561 0.00176 0.00238
Cl4 -0.00050 0.00091 0.00137
Cl5 -0.00137 -0.00100 0.00046
Cl6 -0.00284 0.00329 -0.00518
Cl7 -0.00011 -0.00073 0.00119
Cl8 -0.00442 0.00184 0.00434
Cu1 -0.00057 0.00225 0.00173
Cu2 -0.00146 -0.00068 0.00022
Cu3 -0.00116 -0.00167 -0.00194
Cu4 0.00059 -0.00045 -0.00235
Te1 0.00867 0.00629 -0.00607

Na1 moved by 0.00152 -0.01492 -0.00002; energy -45167.188066
Na1 -0.01060 0.01501 -0.00515
Na2 0.00026 0.00080 -0.00166
Cl1 0.00131 -0.00109 -0.00220
Cl2 0.00298 -0.00048 0.00172
Cl3 0.00637 -0.00217 -0.00276
Cl4 -0.00053 0.00007 0.00037
Cl5 -0.00108 -0.00069 0.00055
Cl6 0.00177 -0.00298 0.00585
Cl7 0.00166 -0.00021 0.00134
Cl8 0.00209 -0.00205 -0.00283
Cu1 0.00080 -0.00205 0.00089
Cu2 0.00097 -0.00096 0.00068
Cu3 0.00185 0.00016 0.00054
Cu4 -0.00136 0.00022 0.00077
Te1 -0.00646 -0.00359 0.00189

Na1 moved by -0.00396 -0.00526 0.01348; energy -45167.187923
Na1 0.01155 0.00878 -0.03271
Na2 0.00040 0.00071 0.00044
Cl1 -0.00061 -0.00088 0.00134
Cl2 0.00381 -0.00054 0.00219
Cl3 -0.00875 0.00191 0.00473
Cl4 -0.01016 0.00177 0.00934
Cl5 -0.00078 -0.00118 0.00008
Cl6 0.00530 -0.00543 0.01033
Cl7 0.00130 0.00022 0.00186
Cl8 -0.00189 -0.00048 0.00171
Cu1 -0.00040 -0.00111 0.00244
Cu2 -0.00104 -0.00111 -0.00314
Cu3 0.00185 -0.00118 0.00222
Cu4 -0.00244 -0.00175 0.00293
Te1 0.00188 0.00025 -0.00376

Na1 moved by 0.00396 0.00526 -0.01348; energy -45167.187932
Na1 -0.01276 -0.00736 0.03243
Na2 0.00053 0.00100 -0.00266
Cl1 0.00013 -0.00156 -0.00160
Cl2 -0.00114 0.00270 -0.00278
Cl3 0.00924 -0.00214 -0.00507
Cl4 0.00989 -0.00076 -0.00812
Cl5 -0.00167 -0.00052 0.00093
Cl6 -0.00599 0.00542 -0.00918
Cl7 0.00026 -0.00115 0.00067
Cl8 -0.00048 -0.00013 -0.00036
Cu1 0.00062 0.00133 0.00019
Cu2 0.00057 -0.00052 0.00404
Cu3 -0.00114 -0.00032 -0.00362
Cu4 0.00168 0.00155 -0.00450
Te1 0.00024 0.00245 -0.00038

Na2 moved by 0.01500 0.00001 0.00020; energy -45167.188031
Na1 0.00135 0.00112 0.00041
Na2 -0.02204 0.00061 0.00356
Cl1 0.00450 -0.00253 0.00257
Cl2 0.00163 0.00038 0.00019
Cl3 0.00089 -0.00028 -0.00004
Cl4 0.00646 -0.00071 -0.00494
Cl5 0.00333 0.00289 0.00106
Cl6 0.00161 -0.00227 0.00166
Cl7 0.00899 0.00114 0.00267
Cl8 0.00157 0.00213 0.00250
Cu1 0.00242 0.00013 0.00055
Cu2 -0.00229 -0.00175 0.00041
Cu3 -0.00074 0.00242 -0.00182
Cu4 -0.00152 -0.00053 -0.00057
Te1 -0.00611 -0.00275 -0.00824

Na2 moved by -0.01500 -0.00001 -0.00020; energy -45167.188019
Na1 -0.00180 0.00039 -0.00070
Na2 0.02270 0.00112 -0.00610
Cl1 -0.00486 -0.00004 -0.00266
Cl2 0.00122 0.00162 -0.00053
Cl3 -0.00007 -0.00007 -0.00037
Cl4 -0.00765 0.00186 0.00694
Cl5 -0.00595 -0.00483 0.00002
Cl6 -0.00272 0.00257 -0.00115
Cl7 -0.00696 -0.00195 -0.00039
Cl8 -0.00390 -0.00270 -0.00114
Cu1 -0.00218 0.00007 0.00209
Cu2 0.00182 0.00012 0.00048
Cu3 0.00142 -0.00391 0.00041
Cu4 0.00076 0.00033 -0.00101
Te1 0.00818 0.00542 0.00407

Na2 moved by -0.00152 0.01492 0.00002; energy -45167.188000
Na1 -0.00119 0.00071 -0.00060
Na2 0.00270 -0.02638 0.00105
Cl1 -0.00333 0.00019 -0.00196
Cl2 0.00095 -0.00007 -0.00040
Cl3 0.00037 0.00001 -0.00087
Cl4 -0.00462 0.00165 0.00425
Cl5 0.00290 0.00217 0.00103
Cl6 -0.00277 0.00873 -0.00496
Cl7 0.00165 0.00015 0.00155
Cl8 0.00027 0.00126 0.00376
Cu1 0.00107 0.00251 0.00126
Cu2 0.00002 -0.00027 0.00201
Cu3 0.00382 0.00204 -0.00209
Cu4 -0.00243 0.00359 0.00085
Te1 0.00062 0.00372 -0.00491

Na2 moved by 0.00152 -0.01492 -0.00002; energy -45167.187979
Na1 0.00073 0.00080 0.00030
Na2 -0.00132 0.02750 -0.00322
Cl1 0.00297 -0.00269 0.00183
Cl2 0.00190 0.00209 0.00005
Cl3 0.00046 -0.00036 0.00046
Cl4 0.00357 -0.00066 -0.00248
Cl5 -0.00562 -0.00409 0.00004
Cl6 0.00142 -0.00772 0.00511
Cl7 -0.00016 -0.00109 0.00096
Cl8 -0.00266 -0.00183 -0.00247
Cu1 -0.00084 -0.00231 0.00139
Cu2 -0.00051 -0.00136 -0.00112
Cu3 -0.00304 -0.00349 0.00066
Cu4 0.00162 -0.00380 -0.00240
Te1 0.00152 -0.00102 0.00086

Na2 moved by -0.00396 -0.00526 0.01348; energy -45167.187922
Na1 -0.00002 0.00120 0.00172
Na2 0.01121 0.01282 -0.03020
Cl1 0.00457 -0.00200 0.00292
Cl2 0.00168 0.00069 0.00049
Cl3 0.00040 -0.00014 -0.00047
Cl4 -0.00724 0.00175 0.00724
Cl5 -0.00546 -0.00377 -0.00045
Cl6 0.00047 -0.00512 0.00465
Cl7 -0.00458 -0.00155 -0.00024
Cl8 0.00348 0.00414 0.00454
Cu1 -0.00016 -0.00124 0.00061
Cu2 0.00079 0.00025 0.00146
Cu3 -0.00167 -0.00409 -0.00111
Cu4 0.00183 -0.00045 -0.00339
Te1 -0.00528 -0.00249 0.01221

Na2 moved by 0.00396 0.00526 -0.01348; energy -45167.187964
Na1 -0.00044 0.00031 -0.00201
Na2 -0.01022 -0.01120 0.02817
Cl1 -0.00484 -0.00058 -0.00300
Cl2 0.00115 0.00131 -0.00085
Cl3 0.00043 -0.00022 0.00006
Cl4 0.00598 -0.00057 -0.00531
Cl5 0.00284 0.00190 0.00145
Cl6 -0.00172 0.00571 -0.00424
Cl7 0.00642 0.00068 0.00263
Cl8 -0.00596 -0.00490 -0.00352
Cu1 0.00040 0.00143 0.00203
Cu2 -0.00127 -0.00187 -0.00057
Cu3 0.00240 0.00262 -0.00028
Cu4 -0.00261 0.00024 0.00181
Te1 0.00746 0.00513 -0.01640

Cl1 moved by 0.01500 0.00001 0.00020; energy -45167.187717
Na1 0.00021 -0.00074 -0.00098
Na2 0.00503 -0.00180 0.00435
Cl1 -0.06345 0.01864 0.02197
Cl2 0.00229 -0.00401 -0.00158
Cl3 0.00050 -0.00010 -0.00018
Cl4 0.00104 0.00159 0.00049
Cl5 0.01375 -0.00263 -0.00350
Cl6 -0.00045 -0.00019 0.00025
Cl7 -0.00223 -0.00111 -0.00146
Cl8 0.00726 0.00716 -0.00389
Cu1 0.01779 -0.02110 -0.00869
Cu2 0.00025 0.00130 -0.00065
Cu3 0.00062 -0.00135 -0.00027
Cu4 -0.00008 0.00104 -0.00067
Te1 0.01751 0.00328 -0.00521

Cl1 moved by -0.01500 -0.00001 -0.00020; energy -45167.187725
Na1 -0.00060 0.00234 0.00077
Na2 -0.00425 0.00365 -0.00681
Cl1 0.06285 -0.01895 -0.02165
Cl2 0.00053 0.00601 0.00120
Cl3 0.00033 -0.00027 -0.00022
Cl4 -0.00199 -0.00057 0.00119
Cl5 -0.01603 0.00091 0.00441
Cl6 -0.00069 0.00047 0.00028
Cl7 0.00381 0.00018 0.00403
Cl8 -0.00988 -0.00801 0.00542
Cu1 -0.01653 0.01949 0.01041
Cu2 -0.00074 -0.00293 0.00154
Cu3 0.00008 -0.00017 -0.00115
Cu4 -0.00069 -0.00127 -0.00092
Te1 -0.01616 -0.00090 0.00149

Cl1 moved by -0.00152 0.01492 0.00002; energy -45167.187670
Na1 0.00006 0.00079 0.00039
Na2 -0.00127 0.00247 -0.00235
Cl1 0.02413 -0.06594 -0.01123
Cl2 0.00180 0.02149 -0.00121
Cl3 -0.00035 0.00165 0.00062
Cl4 -0.00042 0.00313 0.00125
Cl5 -0.00324 0.00163 0.00250
Cl6 -0.00057 0.00038 0.00062
Cl7 -0.00020 -0.00045 -0.00126
Cl8 0.00606 0.00054 -0.00341
Cu1 -0.02817 0.02181 0.01677
Cu2 0.00113 0.00145 -0.00064
Cu3 0.00050 0.00001 0.00006
Cu4 -0.00057 -0.00043 -0.00058
Te1 0.00115 0.01148 -0.00157

Cl1 moved by 0.00152 -0.01492 -0.00002; energy -45167.187696
Na1 -0.00045 0.00081 -0.00060
Na2 0.00211 -0.00070 0.00003
Cl1 -0.02653 0.06538 0.01220
Cl2 0.00106 -0.01968 0.00079
Cl3 0.00116 -0.00197 -0.00098
Cl4 -0.00055 -0.00214 0.00041
Cl5 0.00072 -0.00329 -0.00152
Cl6 -0.00057 -0.00009 -0.00011
Cl7 0.00173 -0.00049 0.00374
Cl8 -0.00851 -0.00107 0.00481
Cu1 0.03056 -0.02323 -0.01544
Cu2 -0.00165 -0.00315 0.00156
Cu3 0.00021 -0.00155 -0.00147
Cu4 -0.00019 0.00017 -0.00098
Te1 0.00096 -0.00900 -0.00246

Cl1 moved by -0.00396 -0.00526 0.01348; energy -45167.187900
Na1 0.00087 0.00319 0.00257
Na2 0.00188 -0.00031 0.00061
Cl1 0.03043 0.00804 -0.03178
Cl2 -0.00058 -0.00290 -0.00066
Cl3 -0.00031 0.00005 0.00041
Cl4 -0.00116 -0.00186 0.00045
Cl5 -0.00855 0.00193 0.00047
Cl6 -0.00023 0.00016 0.00053
Cl7 0.00057 -0.00204 0.00586
Cl8 -0.01010 -0.00642 0.00622
Cu1 -0.00321 0.00761 0.00896
Cu2 -0.00138 -0.00361 0.00205
Cu3 0.00053 0.00075 -0.00078
Cu4 0.00026 -0.00116 -0.00129
Te1 -0.00899 -0.00343 0.00637

Cl1 moved by 0.00396 0.00526 -0.01348; energy -45167.187894
Na1 -0.00131 -0.00165 -0.00285
Na2 -0.00118 0.00215 -0.00304
Cl1 -0.02977 -0.00986 0.03116
Cl2 0.00341 0.00501 0.00034
Cl3 0.00113 -0.00040 -0.00083
Cl4 0.00019 0.00281 0.00122
Cl5 0.00614 -0.00360 0.00055
Cl6 -0.00091 0.00012 -0.00002
Cl7 0.00091 0.00110 -0.00339
Cl8 0.00754 0.00570 -0.00475
Cu1 0.00350 -0.00776 -0.00629
Cu2 0.00088 0.00194 -0.00113
Cu3 0.00017 -0.00227 -0.00063
Cu4 -0.00102 0.00095 -0.00030
Te1 0.01035 0.00574 -0.01006

Cl2 moved by 0.01500 0.00001 0.00020; energy -45167.187779
Na1 0.00095 -0.00079 0.00244
Na2 0.00066 0.00038 -0.00093
Cl1 0.00066 -0.00080 -0.00194
Cl2 -0.05628 -0.00895 0.01171
Cl3 0.00165 0.00255 -0.00591
Cl4 0.01447 0.00186 0.00079
Cl5 0.00415 0.00413 -0.00144
Cl6 0.00634 0.00002 0.00602
Cl7 0.00042 -0.00241 -0.00098
Cl8 0.00299 0.00002 0.00200
Cu1 0.00030 0.01575 0.00285
Cu2 0.01718 -0.00755 -0.01089
Cu3 -0.00155 -0.00413 0.00215
Cu4 0.00322 -0.00018 0.00055
Te1 0.00490 0.00010 -0.00645

Cl2 moved by -0.01500 -0.00001 -0.00020; energy -45167.187727
Na1 -0.00140 0.00224 -0.00265
Na2 0.00024 0.00130 -0.00130
Cl1 -0.00110 -0.00173 0.00164
Cl2 0.06117 0.01071 -0.01381
Cl3 -0.00079 -0.00289 0.00553
Cl4 -0.01546 -0.00112 0.00093
Cl5 -0.00648 -0.00578 0.00241
Cl6 -0.00753 0.00027 -0.00565
Cl7 0.00109 0.00152 0.00355
Cl8 -0.00535 -0.00057 -0.00060
Cu1 -0.00040 -0.01534 -0.00021
Cu2 -0.01923 0.00610 0.01320
Cu3 0.00224 0.00256 -0.00336
Cu4 -0.00403 -0.00002 -0.00216
Te1 -0.00292 0.00276 0.00244

Cl2 moved by -0.00152 0.01492 0.00002; energy -45167.187567
Na1 -0.00232 0.00219 -0.00221
Na2 -0.00016 -0.00024 -0.00209
Cl1 -0.00546 0.01888 0.00209
Cl2 -0.00360 -0.08568 0.01995
Cl3 0.00274 0.00205 -0.00858
Cl4 -0.00042 0.00180 0.00073
Cl5 0.00109 0.00463 -0.00060
Cl6 -0.00224 -0.00091 -0.00117
Cl7 0.00006 0.00339 0.00781
Cl8 -0.00105 0.00037 0.00210
Cu1 0.02198 0.05035 -0.00946
Cu2 -0.00528 -0.00002 0.00469
Cu3 -0.00146 -0.00152 -0.01036
Cu4 -0.00084 0.00069 -0.00111
Te1 -0.00301 0.00400 -0.00183

Cl2 moved by 0.00152 -0.01492 -0.00002; energy -45167.187563
Na1 0.00192 -0.00073 0.00203
Na2 0.00108 0.00195 -0.00012
Cl1 0.00477 -0.02116 -0.00221
Cl2 0.00452 0.08336 -0.01948
Cl3 -0.00189 -0.00236 0.00813
Cl4 -0.00049 -0.00079 0.00095
Cl5 -0.00346 -0.00623 0.00156
Cl6 0.00116 0.00117 0.00171
Cl7 0.00147 -0.00430 -0.00536
Cl8 -0.00132 -0.00095 -0.00074
Cu1 -0.02007 -0.04580 0.01100
Cu2 0.00492 -0.00173 -0.00387
Cu3 0.00216 -0.00021 0.00909
Cu4 0.00007 -0.00094 -0.00046
Te1 0.00519 -0.00129 -0.00226

Cl2 moved by -0.00396 -0.00526 0.01348; energy -45167.187399
Na1 0.00214 -0.00099 0.00237
Na2 0.00093 0.00120 -0.00012
Cl1 0.00008 -0.00948 -0.00162
Cl2 0.03360 0.05188 -0.08615
Cl3 -0.00407 -0.00698 0.02118
Cl4 -0.00589 -0.00015 0.00027
Cl5 -0.00514 -0.00637 0.00122
Cl6 0.00865 0.00008 0.00755
Cl7 -0.00005 0.00600 0.01114
Cl8 -0.00139 0.00193 0.00261
Cu1 -0.00884 -0.03437 0.00696
Cu2 -0.01315 0.00626 0.00873
Cu3 -0.00064 -0.00852 0.02623
Cu4 -0.00233 -0.00064 -0.00063
Te1 -0.00387 0.00013 0.00023

Cl2 moved by 0.00396 0.00526 -0.01348; energy -45167.187415
Na1 -0.00243 0.00233 -0.00246
Na2 -0.00001 0.00050 -0.00209
Cl1 -0.00052 0.00696 0.00135
Cl2 -0.02949 -0.05202 0.08785
Cl3 0.00478 0.00655 -0.02132
Cl4 0.00481 0.00109 0.00138
Cl5 0.00281 0.00473 -0.00021
Cl6 -0.00991 0.00018 -0.00712
Cl7 0.00161 -0.00713 -0.00880
Cl8 -0.00098 -0.00250 -0.00122
Cu1 0.00938 0.03633 -0.00416
Cu2 0.01136 -0.00763 -0.00706
Cu3 0.00108 0.00763 -0.03089
Cu4 0.00157 0.00042 -0.00093
Te1 0.00597 0.00255 -0.00435

Cl3 moved by 0.01500 0.00001 0.00020; energy -45167.187698
Na1 0.01431 -0.00395 -0.00798
Na2 0.00094 0.00085 -0.00100
Cl1 -0.00013 -0.00194 -0.00119
Cl2 0.00262 0.00334 -0.00353
Cl3 -0.06648 -0.01016 0.00227
Cl4 0.00336 0.00126 0.00596
Cl5 0.00229 -0.00004 0.00674
Cl6 0.01083 0.00349 -0.00071
Cl7 -0.00018 0.00089 0.00069
Cl8 0.00076 0.00119 0.00011
Cu1 -0.00007 -0.00040 0.00229
Cu2 0.01475 -0.01292 0.02134
Cu3 0.01665 0.01925 -0.02534
Cu4 -0.00112 0.00096 -0.00105
Te1 0.00152 -0.00182 0.00137

Cl3 moved by -0.01500 -0.00001 -0.00020; energy -45167.187691
Na1 -0.01385 0.00514 0.00717
Na2 -0.00002 0.00086 -0.00123
Cl1 -0.00034 -0.00048 0.00091
Cl2 0.00024 -0.00133 0.00316
Cl3 0.06629 0.01060 -0.00244
Cl4 -0.00434 -0.00028 -0.00437
Cl5 -0.00471 -0.00163 -0.00560
Cl6 -0.01209 -0.00328 0.00127
Cl7 0.00173 -0.00177 0.00184
Cl8 -0.00306 -0.00172 0.00122
Cu1 0.00031 0.00059 0.00035
Cu2 -0.01505 0.01161 -0.02104
Cu3 -0.01598 -0.02167 0.02479
Cu4 0.00032 -0.00118 -0.00058
Te1 0.00057 0.00454 -0.00547

Cl3 moved by -0.00152 0.01492 0.00002; energy -45167.187724
Na1 -0.00604 0.00276 0.00216
Na2 0.00031 0.00102 -0.00105
Cl1 -0.00017 0.00066 0.00094
Cl2 0.00406 0.00321 -0.00548
Cl3 -0.00323 -0.06284 0.06119
Cl4 -0.00120 -0.00117 0.00036
Cl5 -0.00091 -0.00029 0.00179
Cl6 0.00241 0.00193 -0.00219
Cl7 0.00081 0.01240 0.00093
Cl8 0.00110 0.00066 -0.00014
Cu1 0.00053 -0.00132 0.00142
Cu2 -0.01318 0.01398 -0.02411
Cu3 0.02021 0.02184 -0.02954
Cu4 0.00136 0.00046 0.00201
Te1 -0.00602 0.00668 -0.00833

Cl3 moved by 0.00152 -0.01492 -0.00002; energy -45167.187728
Na1 0.00563 -0.00119 -0.00247
Na2 0.00062 0.00068 -0.00118
Cl1 -0.00029 -0.00312 -0.00123
Cl2 -0.00123 -0.00125 0.00516
Cl3 0.00556 0.06318 -0.06204
Cl4 0.00028 0.00214 0.00136
Cl5 -0.00158 -0.00142 -0.00082
Cl6 -0.00353 -0.00163 0.00272
Cl7 0.00071 -0.01358 0.00161
Cl8 -0.00346 -0.00125 0.00149
Cu1 -0.00030 0.00154 0.00120
Cu2 0.01233 -0.01546 0.02395
Cu3 -0.02063 -0.02419 0.02964
Cu4 -0.00213 -0.00066 -0.00358
Te1 0.00805 -0.00380 0.00418

Cl3 moved by -0.00396 -0.00526 0.01348; energy -45167.187104
Na1 -0.00930 0.00297 0.00475
Na2 0.00052 0.00020 -0.00161
Cl1 -0.00028 -0.00095 0.00071
Cl2 -0.00519 -0.00865 0.01920
Cl3 0.02740 0.08268 -0.12137
Cl4 0.00377 0.00244 0.00532
Cl5 0.00575 0.00001 0.00712
Cl6 -0.00793 -0.00432 0.00272
Cl7 0.00012 -0.00971 0.00115
Cl8 -0.00377 -0.00166 0.00176
Cu1 -0.00104 0.00298 0.00035
Cu2 0.01948 -0.02671 0.03853
Cu3 -0.03289 -0.03893 0.04315
Cu4 -0.00199 0.00055 -0.00429
Te1 0.00539 -0.00090 0.00249

Cl3 moved by 0.00396 0.00526 -0.01348; energy -45167.187121
Na1 0.00916 -0.00159 -0.00511
Na2 0.00039 0.00149 -0.00060
Cl1 -0.00019 -0.00151 -0.00097
Cl2 0.00815 0.01062 -0.01974
Cl3 -0.02233 -0.08078 0.12082
Cl4 -0.00478 -0.00149 -0.00368
Cl5 -0.00808 -0.00163 -0.00605
Cl6 0.00668 0.00454 -0.00221
Cl7 0.00147 0.00857 0.00138
Cl8 0.00142 0.00109 -0.00041
Cu1 0.00123 -0.00275 0.00225
Cu2 -0.02170 0.02685 -0.04052
Cu3 0.03079 0.03368 -0.04123
Cu4 0.00118 -0.00076 0.00272
Te1 -0.00335 0.00367 -0.00667

Cl4 moved by 0.01500 0.00001 0.00020; energy -45167.187775
Na1 0.00859 0.00166 -0.00786
Na2 0.00763 -0.00257 -0.00777
Cl1 0.00127 -0.00102 -0.00035
Cl2 0.01642 0.00265 -0.00118
Cl3 0.00427 -0.00055 0.00565
Cl4 -0.05537 -0.02378 0.00471
Cl5 -0.00199 -0.00276 0.00031
Cl6 -0.00070 0.00202 -0.00525
Cl7 0.00020 0.00079 0.00276
Cl8 -0.00133 -0.00253 -0.00004
Cu1 0.00009 -0.00047 0.00131
Cu2 0.01073 0.01841 0.01106
Cu3 0.00029 -0.00052 -0.00093
Cu4 0.00326 0.00602 -0.00393
Te1 0.00665 0.00266 0.00149

Cl4 moved by -0.01500 -0.00001 -0.00020; energy -45167.187791
Na1 -0.00958 -0.00024 0.00811
Na2 -0.00649 0.00411 0.00521
Cl1 -0.00176 -0.00147 0.00010
Cl2 -0.01353 -0.00047 0.00073
Cl3 -0.00341 0.00019 -0.00596
Cl4 0.05388 0.02400 -0.00425
Cl5 -0.00050 0.00113 0.00072
Cl6 -0.00048 -0.00175 0.00579
Cl7 0.00134 -0.00173 -0.00024
Cl8 -0.00105 0.00195 0.00142
Cu1 0.00014 0.00066 0.00134
Cu2 -0.01044 -0.01885 -0.00942
Cu3 0.00042 -0.00101 -0.00044
Cu4 -0.00395 -0.00656 0.00252
Te1 -0.00457 0.00003 -0.00566

Cl4 moved by -0.00152 0.01492 0.00002; energy -45167.187506
Na1 -0.00245 0.00093 0.00176
Na2 -0.00153 0.00222 0.00082
Cl1 0.00069 0.00149 -0.00131
Cl2 0.00137 0.00227 0.00023
Cl3 0.00077 -0.00172 0.00099
Cl4 -0.01925 -0.09519 0.00137
Cl5 0.00203 0.00843 -0.00041
Cl6 0.00287 0.00143 -0.00822
Cl7 -0.00085 0.00159 0.00187
Cl8 -0.00038 0.00046 0.00122
Cu1 -0.00135 -0.00058 0.00101
Cu2 0.02076 0.01768 0.01454
Cu3 0.00050 -0.00017 -0.00041
Cu4 -0.00912 0.05128 -0.02313
Te1 0.00596 0.00986 0.00964

Cl4 moved by 0.00152 -0.01492 -0.00002; energy -45167.187510
Na1 0.00209 0.00056 -0.00213
Na2 0.00253 -0.00051 -0.00312
Cl1 -0.00118 -0.00396 0.00104
Cl2 0.00145 -0.00031 -0.00059
Cl3 0.00004 0.00136 -0.00142
Cl4 0.01708 0.09198 0.00196
Cl5 -0.00450 -0.01027 0.00122
Cl6 -0.00398 -0.00117 0.00868
Cl7 0.00236 -0.00250 0.00064
Cl8 -0.00200 -0.00104 0.00018
Cu1 0.00158 0.00080 0.00162
Cu2 -0.02039 -0.01907 -0.01313
Cu3 0.00021 -0.00136 -0.00099
Cu4 0.00851 -0.04754 0.01957
Te1 -0.00376 -0.00697 -0.01355

Cl4 moved by -0.00396 -0.00526 0.01348; energy -45167.187726
Na1 -0.01102 -0.00004 0.00790
Na2 -0.00623 0.00376 0.00570
Cl1 -0.00134 -0.00190 0.00001
Cl2 -0.00309 -0.00004 -0.00065
Cl3 0.00373 0.00050 0.00349
Cl4 0.02715 0.03982 -0.04627
Cl5 -0.00368 -0.00006 0.00034
Cl6 -0.00794 -0.00602 0.01884
Cl7 0.00134 -0.00134 0.00120
Cl8 -0.00098 0.00195 0.00141
Cu1 0.00075 0.00057 0.00134
Cu2 -0.00522 -0.00408 -0.00122
Cu3 0.00158 -0.00025 -0.00148
Cu4 0.00592 -0.03390 0.01543
Te1 -0.00093 0.00103 -0.00606

Cl4 moved by 0.00396 0.00526 -0.01348; energy -45167.187697
Na1 0.00989 0.00150 -0.00773
Na2 0.00746 -0.00226 -0.00817
Cl1 0.00084 -0.00055 -0.00028
Cl2 0.00597 0.00201 0.00029
Cl3 -0.00288 -0.00083 -0.00391
Cl4 -0.02773 -0.04089 0.04885
Cl5 0.00122 -0.00154 0.00072
Cl6 0.00700 0.00649 -0.01875
Cl7 0.00020 0.00039 0.00131
Cl8 -0.00140 -0.00249 -0.00004
Cu1 -0.00052 -0.00037 0.00130
Cu2 0.00456 0.00225 0.00200
Cu3 -0.00091 -0.00127 0.00006
Cu4 -0.00668 0.03593 -0.01762
Te1 0.00300 0.00162 0.00195

Cl5 moved by 0.01500 0.00001 0.00020; energy -45167.187408
Na1 -0.00012 0.00061 0.00032
Na2 0.00520 0.00574 -0.00255
Cl1 0.01458 -0.00158 -0.00399
Cl2 0.00669 0.00375 -0.00189
Cl3 0.00386 0.00050 0.00880
Cl4 -0.00123 0.00367 -0.00086
Cl5 -0.10249 0.00779 0.00246
Cl6 0.00332 -0.00614 -0.00522
Cl7 0.00018 -0.00167 0.00017
Cl8 0.00008 0.00135 -0.00271
Cu1 0.05186 0.01981 -0.01444
Cu2 0.00110 -0.00056 0.00153
Cu3 0.00125 0.00217 0.00082
Cu4 0.01147 -0.03523 0.00905
Te1 0.00426 -0.00022 0.00848

Cl5 moved by -0.01500 -0.00001 -0.00020; energy -45167.187418
Na1 -0.00034 0.00088 -0.00061
Na2 -0.00413 -0.00379 0.00027
Cl1 -0.01520 -0.00070 0.00395
Cl2 -0.00394 -0.00188 0.00162
Cl3 -0.00305 -0.00089 -0.00937
Cl4 0.00023 -0.00274 0.00252
Cl5 0.10545 -0.00667 -0.00322
Cl6 -0.00445 0.00635 0.00567
Cl7 0.00139 0.00076 0.00248
Cl8 -0.00249 -0.00196 0.00406
Cu1 -0.05669 -0.02178 0.01870
Cu2 -0.00158 -0.00107 -0.00063
Cu3 -0.00055 -0.00374 -0.00226
Cu4 -0.01237 0.03424 -0.01045
Te1 -0.00224 0.00296 -0.01275

Cl5 moved by -0.00152 0.01492 0.00002; energy -45167.187315
Na1 0.00010 0.00064 -0.00052
Na2 0.00394 0.00398 -0.00163
Cl1 -0.00353 0.00109 0.00368
Cl2 0.00582 0.00662 -0.00236
Cl3 0.00086 0.00042 0.00030
Cl4 -0.00236 0.00939 0.00492
Cl5 0.01447 -0.11446 0.02815
Cl6 -0.00815 0.00825 0.00783
Cl7 0.00138 -0.00150 0.00061
Cl8 0.00116 0.00038 -0.00138
Cu1 0.02156 -0.00151 -0.00552
Cu2 -0.00415 0.00030 -0.00162
Cu3 0.00232 -0.00026 0.00012
Cu4 -0.02955 0.07806 -0.02718
Te1 -0.00384 0.00859 -0.00542

Cl5 moved by 0.00152 -0.01492 -0.00002; energy -45167.187306
Na1 -0.00054 0.00086 0.00021
Na2 -0.00281 -0.00211 -0.00064
Cl1 0.00312 -0.00355 -0.00396
Cl2 -0.00301 -0.00469 0.00202
Cl3 -0.00002 -0.00073 -0.00068
Cl4 0.00148 -0.00825 -0.00301
Cl5 -0.02049 0.11845 -0.02906
Cl6 0.00721 -0.00811 -0.00751
Cl7 0.00013 0.00059 0.00185
Cl8 -0.00351 -0.00096 0.00271
Cu1 -0.02121 0.00206 0.00816
Cu2 0.00369 -0.00195 0.00253
Cu3 -0.00162 -0.00127 -0.00153
Cu4 0.03169 -0.08450 0.02763
Te1 0.00592 -0.00584 0.00126

Cl5 moved by -0.00396 -0.00526 0.01348; energy -45167.187645
Na1 -0.00028 0.00080 -0.00057
Na2 -0.00159 -0.00107 -0.00112
Cl1 -0.00708 -0.00040 -0.00084
Cl2 -0.00349 -0.00304 0.00087
Cl3 0.00462 0.00112 0.00578
Cl4 0.00023 -0.00442 -0.00057
Cl5 0.02732 0.06491 -0.04920
Cl6 -0.00175 0.00266 0.00072
Cl7 0.00217 -0.00188 0.00378
Cl8 -0.00624 -0.00332 0.00513
Cu1 -0.04264 -0.01354 0.01401
Cu2 0.00215 -0.00081 0.00074
Cu3 0.00028 -0.00113 -0.00100
Cu4 0.01586 -0.04295 0.01091
Te1 0.01048 0.00307 0.01133

Cl5 moved by 0.00396 0.00526 -0.01348; energy -45167.187615
Na1 -0.00016 0.00071 0.00029
Na2 0.00263 0.00293 -0.00108
Cl1 0.00662 -0.00196 0.00050
Cl2 0.00628 0.00493 -0.00124
Cl3 -0.00390 -0.00152 -0.00622
Cl4 -0.00121 0.00522 0.00229
Cl5 -0.02879 -0.06531 0.05044
Cl6 0.00061 -0.00237 -0.00016
Cl7 -0.00057 0.00092 -0.00116
Cl8 0.00404 0.00286 -0.00402
Cu1 0.04099 0.01323 -0.01132
Cu2 -0.00264 -0.00084 0.00014
Cu3 0.00045 -0.00039 -0.00042
Cu4 -0.01599 0.04188 -0.01293
Te1 -0.00832 -0.00030 -0.01513

Cl6 moved by 0.01500 0.00001 0.00020; energy -45167.187594
Na1 0.00229 -0.00134 0.00609
Na2 0.00261 -0.00110 0.00005
Cl1 -0.00012 -0.00120 0.00028
Cl2 0.00834 -0.00006 0.01199
Cl3 0.01199 0.00403 -0.00338
Cl4 -0.00055 0.00382 -0.00593
Cl5 0.00262 -0.00803 -0.00246
Cl6 -0.07987 0.00809 -0.00511
Cl7 0.00818 -0.00618 -0.00299
Cl8 -0.00175 -0.00061 0.00059
Cu1 -0.00020 -0.00090 0.00191
Cu2 0.00111 -0.00066 0.00080
Cu3 0.03738 0.00452 0.00189
Cu4 0.00467 -0.00426 -0.00691
Te1 0.00333 0.00388 0.00316

Cl6 moved by -0.01500 -0.00001 -0.00020; energy -45167.187633
Na1 -0.00276 0.00294 -0.00656
Na2 -0.00172 0.00280 -0.00227
Cl1 -0.00035 -0.00124 -0.00056
Cl2 -0.00537 0.00203 -0.01209
Cl3 -0.01099 -0.00422 0.00284
Cl4 -0.00036 -0.00284 0.00759
Cl5 -0.00508 0.00640 0.00350
Cl6 0.07430 -0.00857 0.00464
Cl7 -0.00648 0.00504 0.00548
Cl8 -0.00064 0.00002 0.00078
Cu1 0.00044 0.00112 0.00076
Cu2 -0.00158 -0.00096 0.00009
Cu3 -0.03267 -0.00552 -0.00264
Cu4 -0.00555 0.00415 0.00565
Te1 -0.00117 -0.00117 -0.00725

Cl6 moved by -0.00152 0.01492 0.00002; energy -45167.187941
Na1 -0.00449 0.00367 -0.00694
Na2 -0.00201 0.00868 -0.00461
Cl1 -0.00057 -0.00102 -0.00017
Cl2 0.00060 0.00005 -0.00190
Cl3 0.00264 0.00152 -0.00296
Cl4 0.00146 0.00166 -0.00420
Cl5 -0.00797 0.00750 0.00475
Cl6 0.01568 -0.03214 0.00371
Cl7 -0.00234 0.00335 0.00477
Cl8 -0.00213 0.00489 0.00311
Cu1 0.00110 0.00082 0.00128
Cu2 0.00005 -0.00093 0.00167
Cu3 0.00047 -0.00197 0.00087
Cu4 -0.00237 0.00366 0.00760
Te1 -0.00007 0.00027 -0.00700

Cl6 moved by 0.00152 -0.01492 -0.00002; energy -45167.187931
Na1 0.00397 -0.00221 0.00651
Na2 0.00317 -0.00767 0.00276
Cl1 0.00010 -0.00142 -0.00009
Cl2 0.00219 0.00195 0.00149
Cl3 -0.00186 -0.00190 0.00255
Cl4 -0.00243 -0.00063 0.00588
Cl5 0.00538 -0.00907 -0.00363
Cl6 -0.01645 0.03328 -0.00356
Cl7 0.00392 -0.00430 -0.00229
Cl8 -0.00022 -0.00555 -0.00186
Cu1 -0.00086 -0.00060 0.00135
Cu2 -0.00053 -0.00069 -0.00077
Cu3 -0.00004 0.00038 -0.00230
Cu4 0.00151 -0.00402 -0.00898
Te1 0.00220 0.00244 0.00293

Cl6 moved by -0.00396 -0.00526 0.01348; energy -45167.187741
Na1 0.00619 -0.00393 0.00984
Na2 0.00201 -0.00604 0.00298
Cl1 -0.00017 -0.00097 0.00015
Cl2 0.00483 0.00085 0.00537
Cl3 -0.00471 -0.00432 0.00299
Cl4 -0.00639 -0.00925 0.01900
Cl5 -0.00497 0.00485 0.00142
Cl6 0.01394 0.01189 -0.05895
Cl7 0.00060 0.00102 0.00459
Cl8 -0.00244 -0.00161 0.00254
Cu1 0.00057 -0.00008 0.00176
Cu2 -0.00039 -0.00147 -0.00095
Cu3 -0.00259 0.00007 -0.00301
Cu4 -0.00612 0.01000 0.02019
Te1 -0.00032 -0.00102 -0.00794

Cl6 moved by 0.00396 0.00526 -0.01348; energy -45167.187739
Na1 -0.00706 0.00570 -0.01073
Na2 -0.00097 0.00743 -0.00511
Cl1 -0.00031 -0.00148 -0.00043
Cl2 -0.00193 0.00115 -0.00576
Cl3 0.00557 0.00399 -0.00342
Cl4 0.00528 0.00999 -0.01692
Cl5 0.00253 -0.00655 -0.00044
Cl6 -0.01371 -0.01214 0.05779
Cl7 0.00090 -0.00193 -0.00203
Cl8 0.00006 0.00108 -0.00117
Cu1 -0.00035 0.00028 0.00088
Cu2 -0.00012 -0.00016 0.00187
Cu3 0.00318 -0.00166 0.00174
Cu4 0.00454 -0.00946 -0.02011
Te1 0.00243 0.00373 0.00381

Cl7 moved by 0.01500 0.00001 0.00020; energy -45167.187902
Na1 -0.00113 -0.00024 -0.00019
Na2 0.00825 0.00254 -0.00408
Cl1 -0.00326 -0.00252 -0.00169
Cl2 0.00108 0.00033 -0.00134
Cl3 -0.00055 -0.00025 -0.00124
Cl4 -0.00101 -0.00116 0.00067
Cl5 -0.00189 -0.00030 0.00208
Cl6 0.00663 -0.00217 0.00138
Cl7 -0.03914 0.00409 -0.02023
Cl8 0.00271 0.00185 0.00418
Cu1 -0.00018 0.00044 0.00065
Cu2 0.00018 -0.00081 0.00134
Cu3 0.00462 -0.00833 -0.00340
Cu4 0.00095 0.00309 0.00200
Te1 0.02275 0.00341 0.01984

Cl7 moved by -0.01500 -0.00001 -0.00020; energy -45167.187875
Na1 0.00066 0.00173 -0.00008
Na2 -0.00782 -0.00094 0.00213
Cl1 0.00281 0.00010 0.00136
Cl2 0.00179 0.00164 0.00092
Cl3 0.00135 -0.00017 0.00087
Cl4 0.00008 0.00216 0.00102
Cl5 -0.00060 -0.00141 -0.00110
Cl6 -0.00788 0.00255 -0.00082
Cl7 0.04139 -0.00498 0.02315
Cl8 -0.00525 -0.00255 -0.00300
Cu1 0.00042 -0.00021 0.00199
Cu2 -0.00066 -0.00083 -0.00040
Cu3 -0.00388 0.00709 0.00203
Cu4 -0.00173 -0.00329 -0.00359
Te1 -0.02064 -0.00088 -0.02451

Cl7 moved by -0.00152 0.01492 0.00002; energy -45167.187920
Na1 -0.00069 0.00053 0.00033
Na2 0.00121 0.00146 -0.00128
Cl1 -0.00055 -0.00113 -0.00191
Cl2 -0.00063 0.00474 0.00808
Cl3 0.00193 0.01309 -0.00479
Cl4 0.00082 0.00281 0.00111
Cl5 -0.00238 -0.00204 -0.00204
Cl6 -0.00697 0.00368 0.00142
Cl7 0.00981 -0.03520 -0.00599
Cl8 0.00055 -0.00011 0.00333
Cu1 0.00026 -0.00007 0.00171
Cu2 0.00124 0.00135 0.00523
Cu3 -0.00375 0.00529 0.00292
Cu4 -0.00051 0.00034 -0.00103
Te1 -0.00032 0.00526 -0.00711

Cl7 moved by 0.00152 -0.01492 -0.00002; energy -45167.187945
Na1 0.00023 0.00097 -0.00063
Na2 -0.00025 0.00026 -0.00096
Cl1 0.00008 -0.00130 0.00163
Cl2 0.00344 -0.00268 -0.00837
Cl3 -0.00101 -0.01320 0.00419
Cl4 -0.00179 -0.00188 0.00056
Cl5 -0.00015 0.00039 0.00297
Cl6 0.00573 -0.00332 -0.00088
Cl7 -0.00758 0.03255 0.00792
Cl8 -0.00299 -0.00049 -0.00200
Cu1 0.00000 0.00030 0.00098
Cu2 -0.00170 -0.00302 -0.00439
Cu3 0.00369 -0.00543 -0.00380
Cu4 -0.00024 -0.00053 -0.00047
Te1 0.00258 -0.00263 0.00322

Cl7 moved by -0.00396 -0.00526 0.01348; energy -45167.187876
Na1 -0.00073 0.00096 -0.00006
Na2 -0.00097 0.00050 -0.00092
Cl1 -0.00177 -0.00342 0.00385
Cl2 0.00002 0.00568 0.00893
Cl3 -0.00035 -0.00516 0.00131
Cl4 0.00057 0.00086 0.00141
Cl5 -0.00175 -0.00126 0.00278
Cl6 -0.00435 0.00241 0.00281
Cl7 -0.00839 0.00214 -0.04969
Cl8 -0.00152 0.00038 -0.00514
Cu1 -0.00080 -0.00002 0.00061
Cu2 0.00076 -0.00004 0.00254
Cu3 0.00374 -0.00409 -0.00375
Cu4 0.00139 0.00533 0.00262
Te1 0.01417 -0.00428 0.03268

Cl7 moved by 0.00396 0.00526 -0.01348; energy -45167.187839
Na1 0.00029 0.00055 -0.00026
Na2 0.00158 0.00114 -0.00115
Cl1 0.00122 0.00091 -0.00415
Cl2 0.00279 -0.00358 -0.00917
Cl3 0.00114 0.00479 -0.00167
Cl4 -0.00152 0.00013 0.00027
Cl5 -0.00078 -0.00044 -0.00185
Cl6 0.00326 -0.00215 -0.00230
Cl7 0.01114 -0.00267 0.05354
Cl8 -0.00089 -0.00099 0.00658
Cu1 0.00105 0.00023 0.00203
Cu2 -0.00122 -0.00163 -0.00165
Cu3 -0.00306 0.00261 0.00231
Cu4 -0.00217 -0.00558 -0.00424
Te1 -0.01279 0.00667 -0.03831

Cl8 moved by 0.01500 0.00001 0.00020; energy -45167.187642
Na1 -0.00170 -0.00263 -0.00267
Na2 0.00310 0.00264 0.00569
Cl1 0.00844 0.00699 -0.00425
Cl2 0.00559 0.00156 0.00103
Cl3 0.00228 0.00228 -0.00153
Cl4 -0.00064 0.00130 0.00136
Cl5 0.00008 0.00160 -0.00381
Cl6 -0.00110 -0.00084 -0.00166
Cl7 0.00484 0.00180 0.00287
Cl8 -0.07302 -0.03275 0.02983
Cu1 -0.00191 -0.00103 -0.00031
Cu2 0.00335 -0.00497 -0.00284
Cu3 0.00120 -0.00108 -0.00008
Cu4 0.00014 -0.00079 -0.00049
Te1 0.04938 0.02589 -0.02316

Cl8 moved by -0.01500 -0.00001 -0.00020; energy -45167.187692
Na1 0.00120 0.00411 0.00236
Na2 -0.00223 -0.00091 -0.00789
Cl1 -0.00869 -0.00930 0.00382
Cl2 -0.00274 0.00040 -0.00147
Cl3 -0.00155 -0.00268 0.00115
Cl4 -0.00032 -0.00031 0.00033
Cl5 -0.00252 -0.00331 0.00482
Cl6 -0.00003 0.00111 0.00214
Cl7 -0.00318 -0.00265 -0.00035
Cl8 0.06774 0.03031 -0.02661
Cu1 0.00210 0.00128 0.00301
Cu2 -0.00368 0.00329 0.00363
Cu3 -0.00048 -0.00046 -0.00133
Cu4 -0.00091 0.00058 -0.00108
Te1 -0.04467 -0.02148 0.01743

Cl8 moved by -0.00152 0.01492 0.00002; energy -45167.187950
Na1 -0.00074 0.00281 0.00042
Na2 0.00252 0.00244 0.00462
Cl1 0.00651 -0.00048 -0.00360
Cl2 0.00125 0.00163 0.00250
Cl3 0.00166 0.00065 -0.00072
Cl4 -0.00270 0.00089 0.00274
Cl5 0.00031 -0.00026 -0.00163
Cl6 -0.00084 0.00547 0.00095
Cl7 0.00254 -0.00028 0.00264
Cl8 -0.02556 -0.03483 0.00168
Cu1 0.00004 0.00003 0.00054
Cu2 -0.00163 -0.00140 0.00112
Cu3 0.00061 -0.00151 -0.00082
Cu4 -0.00103 0.00005 -0.00130
Te1 0.01710 0.02479 -0.00917

Cl8 moved by 0.00152 -0.01492 -0.00002; energy -45167.187953
Na1 0.00019 -0.00166 -0.00082
Na2 -0.00158 -0.00076 -0.00678
Cl1 -0.00692 -0.00198 0.00329
Cl2 0.00157 0.00037 -0.00285
Cl3 -0.00085 -0.00105 0.00034
Cl4 0.00179 0.00002 -0.00116
Cl5 -0.00278 -0.00144 0.00268
Cl6 -0.00030 -0.00511 -0.00032
Cl7 -0.00099 -0.00066 -0.00012
Cl8 0.02281 0.03464 -0.00010
Cu1 0.00019 0.00020 0.00210
Cu2 0.00111 -0.00022 -0.00019
Cu3 0.00008 0.00000 -0.00061
Cu4 0.00025 -0.00027 -0.00028
Te1 -0.01452 -0.02210 0.00481

Cl8 moved by -0.00396 -0.00526 0.01348; energy -45167.187718
Na1 0.00108 0.00428 0.00294
Na2 0.00056 0.00283 0.00070
Cl1 -0.00927 -0.00804 0.00485
Cl2 0.00136 0.00200 0.00132
Cl3 -0.00114 -0.00203 0.00102
Cl4 -0.00032 0.00050 0.00070
Cl5 -0.00530 -0.00402 0.00552
Cl6 -0.00043 0.00078 0.00329
Cl7 0.00222 0.00154 -0.00352
Cl8 0.05302 0.02421 -0.04625
Cu1 0.00220 0.00152 0.00262
Cu2 -0.00353 0.00259 0.00186
Cu3 -0.00090 -0.00109 -0.00211
Cu4 -0.00171 -0.00043 -0.00018
Te1 -0.03781 -0.02467 0.02721

Cl8 moved by 0.00396 0.00526 -0.01348; energy -45167.187678
Na1 -0.00156 -0.00280 -0.00321
Na2 0.00047 -0.00094 -0.00256
Cl1 0.00907 0.00570 -0.00528
Cl2 0.00148 -0.00001 -0.00165
Cl3 0.00192 0.00164 -0.00143
Cl4 -0.00065 0.00049 0.00100
Cl5 0.00276 0.00222 -0.00426
Cl6 -0.00069 -0.00056 -0.00280
Cl7 -0.00072 -0.00251 0.00611
Cl8 -0.05820 -0.02615 0.04816
Cu1 -0.00203 -0.00125 -0.00001
Cu2 0.00312 -0.00424 -0.00096
Cu3 0.00161 -0.00044 0.00068
Cu4 0.00100 0.00020 -0.00149
Te1 0.04247 0.02864 -0.03232

Cu1 moved by 0.01500 0.00001 0.00020; energy -45167.187570
Na1 -0.00150 -0.00007 -0.00139
Na2 0.00272 0.00203 -0.00029
Cl1 0.01648 -0.02794 -0.00904
Cl2 0.00200 0.02202 -0.00200
Cl3 0.00024 0.00022 -0.00136
Cl4 -0.00049 -0.00101 0.00097
Cl5 0.05564 0.02721 -0.02020
Cl6 -0.00089 0.00108 0.00104
Cl7 0.00047 -0.00036 0.00019
Cl8 -0.00319 -0.00059 0.00235
Cu1 -0.08431 -0.02042 0.02820
Cu2 0.00130 0.00034 -0.00048
Cu3 0.00135 0.00030 0.00369
Cu4 0.00074 -0.00451 -0.00028
Te1 0.00947 0.00168 -0.00140

Cu1 moved by -0.01500 -0.00001 -0.00020; energy -45167.187588
Na1 0.00106 0.00156 0.00110
Na2 -0.00183 -0.00035 -0.00191
Cl1 -0.01785 0.02709 0.00957
Cl2 0.00122 -0.02008 0.00150
Cl3 0.00057 -0.00059 0.00097
Cl4 -0.00043 0.00195 0.00073
Cl5 -0.05299 -0.02673 0.01963
Cl6 -0.00023 -0.00082 -0.00054
Cl7 0.00106 -0.00058 0.00235
Cl8 0.00091 0.00000 -0.00097
Cu1 0.07998 0.01708 -0.02463
Cu2 -0.00183 -0.00202 0.00142
Cu3 -0.00064 -0.00190 -0.00518
Cu4 -0.00147 0.00427 -0.00127
Te1 -0.00749 0.00109 -0.00279

Cu1 moved by -0.00152 0.01492 0.00002; energy -45167.187678
Na1 -0.00008 0.00299 -0.00053
Na2 0.00027 0.00317 -0.00172
Cl1 -0.02337 0.02284 0.01195
Cl2 0.01625 0.04637 -0.01465
Cl3 -0.00009 -0.00169 0.00234
Cl4 -0.00103 -0.00014 0.00090
Cl5 0.01384 -0.00342 -0.00606
Cl6 -0.00154 0.00066 -0.00009
Cl7 0.00111 -0.00064 0.00122
Cl8 -0.00216 -0.00047 0.00164
Cu1 -0.00808 -0.06937 -0.00402
Cu2 0.00254 -0.00024 -0.00220
Cu3 0.00275 0.00444 0.01154
Cu4 0.00221 -0.00119 -0.00055
Te1 -0.00260 -0.00333 0.00020

Cu1 moved by 0.00152 -0.01492 -0.00002; energy -45167.187660
Na1 -0.00039 -0.00149 0.00022
Na2 0.00066 -0.00142 -0.00049
Cl1 0.02087 -0.02369 -0.01103
Cl2 -0.01500 -0.04869 0.01536
Cl3 0.00092 0.00137 -0.00277
Cl4 0.00009 0.00106 0.00080
Cl5 -0.01665 0.00139 0.00704
Cl6 0.00040 -0.00037 0.00058
Cl7 0.00040 -0.00031 0.00121
Cl8 -0.00024 -0.00011 -0.00024
Cu1 0.01231 0.07298 0.00491
Cu2 -0.00298 -0.00137 0.00307
Cu3 -0.00223 -0.00626 -0.01339
Cu4 -0.00297 0.00089 -0.00103
Te1 0.00485 0.00601 -0.00426

Cu1 moved by -0.00396 -0.00526 0.01348; energy -45167.187814
Na1 -0.00034 0.00054 0.00147
Na2 -0.00084 -0.00044 -0.00209
Cl1 -0.00633 0.01263 0.00898
Cl2 -0.00299 -0.03204 0.00800
Cl3 0.00151 0.00043 -0.00135
Cl4 -0.00029 0.00086 0.00069
Cl5 -0.03680 -0.01553 0.01405
Cl6 0.00039 -0.00031 0.00072
Cl7 0.00014 -0.00018 0.00082
Cl8 -0.00172 -0.00099 0.00037
Cu1 0.05160 0.02972 -0.03058
Cu2 -0.00247 -0.00224 0.00375
Cu3 0.00024 0.00121 -0.00171
Cu4 -0.00190 0.00252 -0.00117
Te1 -0.00016 0.00381 -0.00198

Cu1 moved by 0.00396 0.00526 -0.01348; energy -45167.187778
Na1 -0.00011 0.00095 -0.00180
Na2 0.00175 0.00214 -0.00010
Cl1 0.00593 -0.01488 -0.00937
Cl2 0.00552 0.03232 -0.00845
Cl3 -0.00071 -0.00078 0.00099
Cl4 -0.00068 0.00011 0.00099
Cl5 0.03650 0.01442 -0.01308
Cl6 -0.00151 0.00058 -0.00024
Cl7 0.00141 -0.00077 0.00174
Cl8 -0.00061 0.00043 0.00095
Cu1 -0.05315 -0.02848 0.03353
Cu2 0.00201 0.00060 -0.00289
Cu3 0.00040 -0.00286 0.00035
Cu4 0.00111 -0.00270 -0.00039
Te1 0.00217 -0.00108 -0.00225

Cu2 moved by 0.01500 0.00001 0.00020; energy -45167.187648
Na1 0.00399 -0.00005 -0.00017
Na2 -0.00160 0.00094 -0.00051
Cl1 0.00023 0.00020 -0.00065
Cl2 0.02033 -0.00227 -0.01024
Cl3 0.01516 -0.01197 0.02336
Cl4 0.00974 0.02196 0.00671
Cl5 0.00014 -0.00465 0.00209
Cl6 0.00076 0.00059 0.00066
Cl7 0.00117 0.00109 0.00309
Cl8 0.00231 -0.00131 -0.00232
Cu1 0.00168 0.00299 0.00044
Cu2 -0.07202 0.03925 -0.02471
Cu3 -0.00248 -0.00174 -0.00391
Cu4 0.00836 -0.01078 0.01488
Te1 0.01225 -0.03426 -0.00874

Cu2 moved by -0.01500 -0.00001 -0.00020; energy -45167.187655
Na1 -0.00448 0.00153 -0.00013
Na2 0.00253 0.00079 -0.00168
Cl1 -0.00075 -0.00268 0.00042
Cl2 -0.01600 0.00415 0.00862
Cl3 -0.01458 0.01132 -0.02322
Cl4 -0.01153 -0.02196 -0.00574
Cl5 -0.00254 0.00302 -0.00106
Cl6 -0.00193 -0.00031 -0.00014
Cl7 0.00036 -0.00207 -0.00066
Cl8 -0.00471 0.00071 0.00375
Cu1 -0.00144 -0.00281 0.00215
Cu2 0.07160 -0.04091 0.02756
Cu3 0.00323 0.00025 0.00254
Cu4 -0.00951 0.01082 -0.01719
Te1 -0.01020 0.03814 0.00474

Cu2 moved by -0.00152 0.01492 0.00002; energy -45167.187299
Na1 -0.00046 0.00099 -0.00035
Na2 -0.00027 0.00130 -0.00010
Cl1 0.00185 0.00120 -0.00156
Cl2 -0.00743 0.00157 0.00660
Cl3 -0.01270 0.01448 -0.02979
Cl4 0.01650 0.01854 0.00975
Cl5 -0.00106 0.00065 0.00094
Cl6 -0.00055 0.00000 -0.00050
Cl7 0.00072 0.00156 0.00280
Cl8 -0.00566 -0.00124 0.00315
Cu1 0.00114 0.00049 0.00044
Cu2 0.04868 -0.11510 0.01361
Cu3 0.00020 0.00022 -0.00199
Cu4 -0.01063 -0.00267 -0.01304
Te1 -0.03031 0.07800 0.01002

Cu2 moved by 0.00152 -0.01492 -0.00002; energy -45167.187355
Na1 0.00000 0.00051 0.00007
Na2 0.00120 0.00041 -0.00213
Cl1 -0.00229 -0.00354 0.00127
Cl2 0.01003 0.00060 -0.00680
Cl3 0.01389 -0.01486 0.03037
Cl4 -0.01817 -0.01756 -0.00861
Cl5 -0.00128 -0.00242 0.00018
Cl6 -0.00059 0.00029 0.00102
Cl7 0.00082 -0.00252 -0.00031
Cl8 0.00334 0.00057 -0.00181
Cu1 -0.00090 -0.00029 0.00217
Cu2 -0.04542 0.10725 -0.01408
Cu3 0.00055 -0.00173 0.00060
Cu4 0.00953 0.00214 0.01107
Te1 0.02932 -0.06888 -0.01303

Cu2 moved by -0.00396 -0.00526 0.01348; energy -45167.187638
Na1 0.00068 0.00091 -0.00305
Na2 0.00128 0.00209 -0.00008
Cl1 -0.00211 -0.00356 0.00140
Cl2 -0.01129 0.00450 0.00565
Cl3 0.02009 -0.02265 0.04226
Cl4 -0.00060 0.00118 0.00208
Cl5 -0.00064 -0.00203 -0.00017
Cl6 -0.00065 0.00119 -0.00052
Cl7 0.00139 0.00276 0.00416
Cl8 -0.00355 0.00061 0.00136
Cu1 -0.00159 -0.00339 0.00396
Cu2 -0.01899 0.03739 -0.07424
Cu3 -0.00044 -0.00386 0.00520
Cu4 0.01020 -0.00707 0.01586
Te1 0.00626 -0.00809 -0.00390

Cu2 moved by 0.00396 0.00526 -0.01348; energy -45167.187621
Na1 -0.00115 0.00059 0.00276
Na2 -0.00037 -0.00037 -0.00212
Cl1 0.00164 0.00117 -0.00166
Cl2 0.01536 -0.00262 -0.00687
Cl3 -0.01768 0.02065 -0.03979
Cl4 -0.00031 0.00009 -0.00038
Cl5 -0.00172 0.00032 0.00125
Cl6 -0.00048 -0.00093 0.00094
Cl7 0.00014 -0.00373 -0.00172
Cl8 0.00125 -0.00122 -0.00005
Cu1 0.00184 0.00359 -0.00137
Cu2 0.01626 -0.03760 0.07390
Cu3 0.00126 0.00237 -0.00659
Cu4 -0.01180 0.00702 -0.01815
Te1 -0.00420 0.01068 -0.00017

Cu3 moved by 0.01500 0.00001 0.00020; energy -45167.187808
Na1 0.00252 -0.00050 0.00188
Na2 -0.00061 0.00419 -0.00241
Cl1 0.00004 -0.00104 0.00021
Cl2 -0.00029 -0.00110 -0.00216
Cl3 0.01679 0.02204 -0.02207
Cl4 -0.00055 0.00064 0.00224
Cl5 -0.00031 0.00125 0.00149
Cl6 0.03249 0.00376 0.00843
Cl7 0.00499 -0.00387 0.00495
Cl8 -0.00031 0.00006 -0.00035
Cu1 0.00115 0.00289 0.00264
Cu2 -0.00311 -0.00129 -0.00144
Cu3 -0.05136 -0.02530 0.02008
Cu4 0.00196 -0.00099 -0.00627
Te1 -0.00334 -0.00074 -0.00726

Cu3 moved by -0.01500 -0.00001 -0.00020; energy -45167.187782
Na1 -0.00298 0.00201 -0.00216
Na2 0.00154 -0.00246 0.00018
Cl1 -0.00051 -0.00141 -0.00049
Cl2 0.00337 0.00317 0.00167
Cl3 -0.01575 -0.02159 0.02094
Cl4 -0.00038 0.00036 -0.00056
Cl5 -0.00213 -0.00292 -0.00047
Cl6 -0.03739 -0.00388 -0.00858
Cl7 -0.00333 0.00264 -0.00242
Cl8 -0.00204 -0.00064 0.00170
Cu1 -0.00092 -0.00266 0.00008
Cu2 0.00262 -0.00033 0.00234
Cu3 0.05521 0.02346 -0.02006
Cu4 -0.00273 0.00076 0.00462
Te1 0.00544 0.00348 0.00319

Cu3 moved by -0.00152 0.01492 0.00002; energy -45167.187890
Na1 0.00079 0.00010 -0.00074
Na2 0.00370 0.00357 -0.00255
Cl1 -0.00087 -0.00051 0.00159
Cl2 -0.00161 0.00041 -0.01017
Cl3 0.01987 0.02320 -0.02292
Cl4 -0.00026 0.00107 0.00156
Cl5 0.00162 -0.00023 0.00115
Cl6 0.00106 -0.00084 0.00160
Cl7 -0.00696 0.00385 -0.00348
Cl8 -0.00158 -0.00111 0.00003
Cu1 0.00116 0.00546 0.00615
Cu2 -0.00088 0.00013 -0.00272
Cu3 -0.01984 -0.04182 0.02149
Cu4 -0.00099 -0.00083 -0.00157
Te1 0.00482 0.00754 0.01055

Cu3 moved by 0.00152 -0.01492 -0.00002; energy -45167.187916
Na1 -0.00124 0.00141 0.00045
Na2 -0.00285 -0.00193 0.00036
Cl1 0.00040 -0.00191 -0.00188
Cl2 0.00438 0.00197 0.00979
Cl3 -0.01804 -0.02252 0.02116
Cl4 -0.00073 -0.00013 0.00010
Cl5 -0.00407 -0.00142 -0.00018
Cl6 -0.00180 0.00128 -0.00097
Cl7 0.00914 -0.00601 0.00559
Cl8 -0.00081 0.00053 0.00134
Cu1 -0.00071 -0.00494 -0.00298
Cu2 0.00045 -0.00172 0.00364
Cu3 0.01835 0.03966 -0.02175
Cu4 0.00024 0.00062 0.00003
Te1 -0.00269 -0.00491 -0.01473

Cu3 moved by -0.00396 -0.00526 0.01348; energy -45167.187508
Na1 -0.00120 0.00026 0.00202
Na2 -0.00138 -0.00249 -0.00144
Cl1 0.00029 -0.00079 -0.00052
Cl2 0.00533 -0.00701 0.03147
Cl3 -0.03276 -0.04216 0.03667
Cl4 -0.00074 0.00048 -0.00059
Cl5 -0.00111 -0.00079 0.00044
Cl6 -0.00933 0.00102 -0.00398
Cl7 -0.00011 0.00156 -0.00086
Cl8 -0.00073 -0.00014 -0.00003
Cu1 0.00346 0.00925 0.00405
Cu2 -0.00209 -0.00246 0.00664
Cu3 0.04030 0.04086 -0.07288
Cu4 -0.00124 -0.00005 -0.00035
Te1 0.00135 0.00245 -0.00064

Cu3 moved by 0.00396 0.00526 -0.01348; energy -45167.187512
Na1 0.00073 0.00126 -0.00232
Na2 0.00226 0.00413 -0.00077
Cl1 -0.00077 -0.00165 0.00026
Cl2 -0.00218 0.00845 -0.02863
Cl3 0.03628 0.04552 -0.04026
Cl4 -0.00021 0.00050 0.00225
Cl5 -0.00133 -0.00090 0.00057
Cl6 0.00848 -0.00073 0.00430
Cl7 0.00155 -0.00253 0.00347
Cl8 -0.00165 -0.00044 0.00139
Cu1 -0.00313 -0.00884 -0.00134
Cu2 0.00167 0.00088 -0.00568
Cu3 -0.04292 -0.04575 0.07142
Cu4 0.00046 -0.00016 -0.00118
Te1 0.00078 0.00027 -0.00349

Cu4 moved by 0.01500 0.00001 0.00020; energy -45167.187919
Na1 -0.00020 0.00170 -0.00199
Na2 -0.00072 -0.00127 0.00016
Cl1 0.00006 -0.00137 0.00061
Cl2 0.00507 0.00087 -0.00128
Cl3 -0.00029 0.00156 -0.00155
Cl4 0.00293 -0.00815 0.00565
Cl5 0.01072 -0.03026 0.01016
Cl6 0.00460 -0.00123 -0.00455
Cl7 0.00211 -0.00051 0.00363
Cl8 -0.00064 -0.00089 -0.00090
Cu1 0.00125 0.00282 0.00102
Cu2 0.00888 -0.01035 0.01219
Cu3 0.00262 -0.00115 -0.00115
Cu4 -0.03594 0.04220 -0.01359
Te1 -0.00042 0.00603 -0.00842

Cu4 moved by -0.01500 -0.00001 -0.00020; energy -45167.187932
Na1 -0.00021 -0.00022 0.00172
Na2 0.00159 0.00299 -0.00237
Cl1 -0.00053 -0.00106 -0.00085
Cl2 -0.00225 0.00105 0.00097
Cl3 0.00112 -0.00189 0.00115
Cl4 -0.00408 0.00938 -0.00403
Cl5 -0.01312 0.02943 -0.00928
Cl6 -0.00557 0.00139 0.00471
Cl7 -0.00057 -0.00049 -0.00123
Cl8 -0.00174 0.00029 0.00223
Cu1 -0.00097 -0.00262 0.00161
Cu2 -0.00912 0.00844 -0.01074
Cu3 -0.00193 -0.00035 -0.00029
Cu4 0.03486 -0.04315 0.01212
Te1 0.00256 -0.00319 0.00426

Cu4 moved by -0.00152 0.01492 0.00002; energy -45167.187117
Na1 0.00198 0.00053 -0.00118
Na2 0.00012 0.00473 -0.00033
Cl1 0.00089 -0.00139 -0.00109
Cl2 0.00098 0.00182 -0.00036
Cl3 0.00153 0.00033 0.00121
Cl4 0.00544 0.04948 -0.01589
Cl5 -0.03823 0.08309 -0.02805
Cl6 -0.00538 0.00380 0.01149
Cl7 0.00372 0.00024 0.00821
Cl8 -0.00193 -0.00015 0.00031
Cu1 -0.00438 -0.00166 0.00237
Cu2 -0.01171 -0.00325 -0.01290
Cu3 -0.00077 -0.00154 -0.00117
Cu4 0.04688 -0.13996 0.03654
Te1 0.00089 0.00392 0.00083

Cu4 moved by 0.00152 -0.01492 -0.00002; energy -45167.187138
Na1 -0.00240 0.00096 0.00088
Na2 0.00078 -0.00301 -0.00188
Cl1 -0.00137 -0.00106 0.00086
Cl2 0.00187 0.00019 0.00000
Cl3 -0.00071 -0.00066 -0.00164
Cl4 -0.00676 -0.05236 0.01953
Cl5 0.03274 -0.07848 0.02732
Cl6 0.00435 -0.00327 -0.01118
Cl7 -0.00217 -0.00125 -0.00578
Cl8 -0.00046 -0.00045 0.00101
Cu1 0.00459 0.00186 0.00026
Cu2 0.01118 0.00183 0.01383
Cu3 0.00145 0.00002 -0.00023
Cu4 -0.04442 0.13622 -0.03862
Te1 0.00137 -0.00056 -0.00438

Cu4 moved by -0.00396 -0.00526 0.01348; energy -45167.187552
Na1 -0.00077 -0.00088 0.00402
Na2 0.00112 0.00164 -0.00371
Cl1 -0.00062 -0.00093 -0.00037
Cl2 0.00171 0.00057 0.00066
Cl3 0.00006 0.00167 -0.00291
Cl4 -0.00673 -0.03572 0.01403
Cl5 0.01605 -0.04385 0.01283
Cl6 -0.00590 0.00584 0.01803
Cl7 0.00178 -0.00077 0.00213
Cl8 -0.00087 -0.00061 0.00186
Cu1 0.00184 0.00018 0.00087
Cu2 0.01561 -0.00674 0.01960
Cu3 -0.00486 -0.00159 -0.00190
Cu4 -0.01698 0.06971 -0.07240
Te1 -0.00142 0.01147 0.00724

Cu4 moved by 0.00396 0.00526 -0.01348; energy -45167.187574
Na1 0.00035 0.00234 -0.00432
Na2 -0.00025 0.00009 0.00152
Cl1 0.00011 -0.00154 0.00015
Cl2 0.00115 0.00143 -0.00103
Cl3 0.00078 -0.00200 0.00246
Cl4 0.00567 0.03424 -0.01161
Cl5 -0.01927 0.04304 -0.01122
Cl6 0.00565 -0.00627 -0.01913
Cl7 -0.00027 -0.00024 0.00017
Cl8 -0.00157 0.00001 -0.00046
Cu1 -0.00156 0.00005 0.00176
Cu2 -0.01556 0.00488 -0.01807
Cu3 0.00553 0.00007 0.00051
Cu4 0.01552 -0.06799 0.07017
Te1 0.00376 -0.00813 -0.01092

Te1 moved by 0.01500 0.00001 0.00020; energy -45167.187367
Na1 0.00449 0.00878 0.00526
Na2 -0.00665 -0.00033 -0.01054
Cl1 0.01717 0.00085 -0.00538
Cl2 0.00540 -0.00274 -0.00596
Cl3 0.00089 -0.00730 0.00213
Cl4 0.00519 0.00618 0.00247
Cl5 0.00203 -0.00540 0.01022
Cl6 0.00177 -0.00083 -0.00104
Cl7 0.02252 0.00025 0.02372
Cl8 0.04458 0.01947 -0.02090
Cu1 0.00866 -0.00276 0.00138
Cu2 0.01096 -0.02987 -0.00170
Cu3 -0.00411 0.00271 -0.00033
Cu4 -0.00196 -0.00051 -0.00408
Te1 -0.11092 0.01148 0.00473

Te1 moved by -0.01500 -0.00001 -0.00020; energy -45167.187331
Na1 -0.00494 -0.00727 -0.00554
Na2 0.00756 0.00207 0.00831
Cl1 -0.01654 -0.00281 0.00456
Cl2 -0.00246 0.00468 0.00551
Cl3 -0.00009 0.00690 -0.00248
Cl4 -0.00608 -0.00505 -0.00073
Cl5 -0.00449 0.00386 -0.00941
Cl6 -0.00291 0.00111 0.00158
Cl7 -0.02087 -0.00108 -0.02059
Cl8 -0.04952 -0.02182 0.02384
Cu1 -0.00832 0.00294 0.00120
Cu2 -0.01136 0.02730 0.00247
Cu3 0.00484 -0.00428 -0.00110
Cu4 0.00109 0.00019 0.00256
Te1 0.11412 -0.00675 -0.01021

Te1 moved by -0.00152 0.01492 0.00002; energy -45167.187132
Na1 0.00196 0.00514 0.00091
Na2 -0.00282 0.00293 -0.00480
Cl1 0.00025 0.00921 -0.00006
Cl2 -0.00036 0.00388 -0.00028
Cl3 -0.00271 0.00534 -0.00187
Cl4 0.00018 0.00851 0.00396
Cl5 -0.00318 0.00671 0.00379
Cl6 0.00174 -0.00058 -0.00182
Cl7 0.00075 0.00364 -0.00483
Cl8 0.01747 0.02345 -0.00934
Cu1 -0.00045 -0.00422 0.00230
Cu2 -0.03606 0.06884 0.00638
Cu3 -0.00134 0.00491 0.00217
Cu4 0.00406 0.00238 0.01248
Te1 0.02054 -0.14014 -0.00900

Te1 moved by 0.00152 -0.01492 -0.00002; energy -45167.187063
Na1 -0.00244 -0.00364 -0.00119
Na2 0.00379 -0.00123 0.00249
Cl1 -0.00047 -0.01132 -0.00033
Cl2 0.00308 -0.00190 0.00004
Cl3 0.00367 -0.00591 0.00165
Cl4 -0.00122 -0.00750 -0.00247
Cl5 0.00071 -0.00830 -0.00257
Cl6 -0.00289 0.00090 0.00236
Cl7 0.00066 -0.00455 0.00704
Cl8 -0.02031 -0.02407 0.01091
Cu1 0.00070 0.00448 0.00035
Cu2 0.03862 -0.07653 -0.00643
Cu3 0.00207 -0.00646 -0.00361
Cu4 -0.00503 -0.00304 -0.01462
Te1 -0.02092 0.14907 0.00636

Te1 moved by -0.00396 -0.00526 0.01348; energy -45167.187261
Na1 -0.00292 -0.00685 -0.00540
Na2 -0.00199 -0.00268 0.01447
Cl1 -0.00813 -0.00506 0.00838
Cl2 -0.00319 0.00090 0.00264
Cl3 0.00447 -0.00543 0.00318
Cl4 0.00077 0.00686 0.00038
Cl5 0.00777 -0.00410 0.01150
Cl6 0.00273 -0.00334 -0.00471
Cl7 0.01417 -0.00472 0.03788
Cl8 -0.04182 -0.02381 0.03270
Cu1 -0.00158 0.00451 0.00206
Cu2 0.00335 -0.00787 -0.00102
Cu3 -0.00248 0.00720 0.00247
Cu4 -0.00732 0.00061 0.00342
Te1 0.03621 0.04378 -0.10797

Te1 moved by 0.00396 0.00526 -0.01348; energy -45167.187349
Na1 0.00248 0.00837 0.00513
Na2 0.00285 0.00449 -0.01663
Cl1 0.00848 0.00311 -0.00924
Cl2 0.00602 0.00114 -0.00298
Cl3 -0.00358 0.00501 -0.00349
Cl4 -0.00178 -0.00584 0.00130
Cl5 -0.01042 0.00261 -0.01086
Cl6 -0.00381 0.00358 0.00516
Cl7 -0.01177 0.00406 -0.03367
Cl8 0.03690 0.02183 -0.03028
Cu1 0.00188 -0.00443 0.00055
Cu2 -0.00403 0.00648 0.00189
Cu3 0.00320 -0.00867 -0.00388
Cu4 0.00663 -0.00121 -0.00523
Te1 -0.03300 -0.04054 0.10220
```

The force constants are Φ(iα, jβ) = −ΔF(jβ)/Δu(iα), with the forces at rest taken off. In the first cell the force on Na1 changes by -0.03675 eV/Å along its shift, so its spring that way is 0.03675/0.015 = 2.450 eV/Å² from this one sense. The two senses are averaged, and symmetry supplies the other atoms.

An exact Φ is symmetric, and each row sums to zero over the atoms, since moving the whole crystal costs nothing. The raw one is asymmetric by 0.0005 eV/Å² in root mean square and 0.0053 at most, and its sums miss zero by up to 0.00095. Both faults were taken out. That repair, weighted by the masses and applied to a mode's eigenvector, measures the mode's noise, which is taken as no less than the root-mean-square asymmetry divided by the mode's mean mass, weighted by the squared displacements. For the lowest mode its size is 2.6e-05 eV/Å²/amu, which is worth 521.47 × √2.6e-05 = 2.7 cm⁻¹. A mode whose frequency is under its own noise can't be told from zero.

Each site's own block of Φ gives the springs that hold it when all other atoms stand still, and the frequencies at which it would rattle alone:

| Site | Atoms | Principal springs (eV/Å²) | Lone frequencies (cm⁻¹) |
| --- | --- | --- | --- |
| Na1 | 1 | 0.66 2.18 2.72 | 89 160 180 |
| Na2 | 1 | 1.31 1.75 2.24 | 124 144 163 |
| Cl1 | 1 | 1.37 3.18 6.10 | 103 156 216 |
| Cl2 | 1 | 3.52 4.31 7.46 | 164 182 239 |
| Cl3 | 1 | 1.30 4.43 10.29 | 100 184 281 |
| Cl4 | 1 | 2.78 3.56 7.16 | 146 165 234 |
| Cl5 | 1 | 2.17 6.88 8.52 | 129 230 256 |
| Cl6 | 1 | 2.02 4.24 5.33 | 125 180 202 |
| Cl7 | 1 | 1.48 2.63 5.27 | 106 142 201 |
| Cl8 | 1 | 0.83 2.46 6.81 | 80 137 229 |
| Cu1 | 1 | 1.07 4.35 6.87 | 68 136 172 |
| Cu2 | 1 | 2.68 5.41 9.55 | 107 152 202 |
| Cu3 | 1 | 1.48 2.57 6.74 | 79 105 170 |
| Cu4 | 1 | 1.31 3.56 11.03 | 75 123 217 |
| Te1 | 1 | 7.01 7.96 9.96 | 122 130 146 |

### The modes

Dividing Φ by the square roots of the two masses gives the dynamical matrix, whose eigenvalues are the squared frequencies. Three are the crystal's rigid translations, which leaves 42 optical modes. The matrix was first split by the point group's representations, so that each mode has a label however close two frequencies lie. By symmetry the optical modes are 42A, allowed in both Raman and infrared spectra.

For the highest mode the eigenvalue is 0.3753 eV/Å²/amu, and 521.47 × √0.3753 = 319.5 cm⁻¹. These are transverse frequencies, without the field of a long polar wave. The number of atoms that take part is the inverse of the sum of the squares of their shares of the kinetic energy.

| Mode | cm⁻¹ | THz | Symmetry | Allowed in | Atoms taking part | Kinetic energy and motion |
| --- | --- | --- | --- | --- | --- | --- |
| 1 | 33.1 | 0.99 | A | Raman and infrared | 4.1 | Cu 59%, Cl 32% |
| 2 | 39.8 | 1.19 | A | Raman and infrared | 3.4 | Cu 66%, Cl 29% |
| 3 | 48.1 | 1.44 | A | Raman and infrared | 6.2 | Cu 67%, Cl 27% |
| 4 | 55.8 | 1.67 | A | Raman and infrared | 8.1 | Cl 47%, Cu 24%, Na 16% |
| 5 | 58.4 | 1.75 | A | Raman and infrared | 7.0 | Cl 61%, Cu 23% |
| 6 | 60.5 | 1.81 | A | Raman and infrared | 7.2 | Cu 50%, Cl 36% |
| 7 | 66.8 | 2.00 | A | Raman and infrared | 6.3 | Cu 34%, Cl 31%, Na 26% |
| 8 | 71.5 | 2.14 | A | Raman and infrared | 3.0 | Cu 66%, Cl 20% |
| 9 | 74.0 | 2.22 | A | Raman and infrared | 10.0 | Cl 46%, Cu 26%, Na 17% |
| 10 | 75.5 | 2.26 | A | Raman and infrared | 7.5 | Cu 43%, Cl 34% |
| 11 | 86.6 | 2.59 | A | Raman and infrared | 7.3 | Cu 50%, Cl 28%, Te 17% |
| 12 | 88.5 | 2.65 | A | Raman and infrared | 10.3 | Cl 42%, Cu 37% |
| 13 | 95.1 | 2.85 | A | Raman and infrared | 7.1 | Cu 54%, Cl 29%, Na 15% |
| 14 | 97.1 | 2.91 | A | Raman and infrared | 8.3 | Cl 37%, Cu 33%, Na 24% |
| 15 | 105.6 | 3.17 | A | Raman and infrared | 8.7 | Cl 58%, Cu 20%, Na 18% |
| 16 | 108.5 | 3.25 | A | Raman and infrared | 6.4 | Cl 63%, Cu 16% |
| 17 | 115.6 | 3.47 | A | Raman and infrared | 8.4 | Cl 48%, Na 29%, Cu 19% |
| 18 | 123.5 | 3.70 | A | Raman and infrared | 9.7 | Cl 52%, Cu 28% |
| 19 | 127.5 | 3.82 | A | Raman and infrared | 6.1 | Cl 68% |
| 20 | 134.0 | 4.02 | A | Raman and infrared | 7.4 | Cl 76% |
| 21 | 143.2 | 4.29 | A | Raman and infrared | 6.5 | Cl 72%, Cu 15% |
| 22 | 151.0 | 4.53 | A | Raman and infrared | 9.5 | Cl 69%, Cu 17% |
| 23 | 153.8 | 4.61 | A | Raman and infrared | 6.3 | Cl 59%, Na 29% |
| 24 | 159.3 | 4.78 | A | Raman and infrared | 5.0 | Na 55%, Cl 38% |
| 25 | 162.6 | 4.88 | A | Raman and infrared | 8.6 | Cl 48%, Na 31%, Cu 16% |
| 26 | 167.1 | 5.01 | A | Raman and infrared | 9.3 | Cl 62%, Cu 18% |
| 27 | 174.2 | 5.22 | A | Raman and infrared | 5.2 | Cl 45%, Na 43% |
| 28 | 183.4 | 5.50 | A | Raman and infrared | 5.9 | Cl 51%, Na 39% |
| 29 | 189.6 | 5.68 | A | Raman and infrared | 4.5 | Cl 67%, Na 18%; stretches Cu–Cl |
| 30 | 197.3 | 5.91 | A | Raman and infrared | 9.2 | Cl 40%, Cu 24%, Na 19% |
| 31 | 203.9 | 6.11 | A | Raman and infrared | 6.5 | Cl 63%, Cu 22%; stretches Cu–Cl |
| 32 | 217.6 | 6.52 | A | Raman and infrared | 7.0 | Cl 52%, Na 21%, Cu 19% |
| 33 | 223.0 | 6.69 | A | Raman and infrared | 3.9 | Cl 79% |
| 34 | 232.2 | 6.96 | A | Raman and infrared | 8.4 | Cl 66%, Cu 27%; stretches Cu–Cl |
| 35 | 236.1 | 7.08 | A | Raman and infrared | 7.0 | Cl 75%, Cu 15% |
| 36 | 243.5 | 7.30 | A | Raman and infrared | 4.4 | Cl 69%, Cu 26%; stretches Cu–Cl |
| 37 | 251.4 | 7.54 | A | Raman and infrared | 2.3 | Cl 84% |
| 38 | 256.0 | 7.68 | A | Raman and infrared | 4.4 | Cl 86%; stretches Cu–Cl |
| 39 | 262.2 | 7.86 | A | Raman and infrared | 5.3 | Cl 83%; stretches Cu–Cl |
| 40 | 275.9 | 8.27 | A | Raman and infrared | 3.7 | Cl 68%, Cu 31%; stretches Cu–Cl |
| 41 | 312.8 | 9.38 | A | Raman and infrared | 4.0 | Cl 74%, Cu 26%; stretches Cu–Cl |
| 42 | 319.5 | 9.58 | A | Raman and infrared | 4.1 | Cl 66%, Cu 34%; stretches Cu–Cl |

The eigenvectors of the lowest and highest modes follow, weighted by mass and of unit length, with one partner of any degenerate set:

| Atom | 33 cm⁻¹ (A) | 40 cm⁻¹ (A) | 48 cm⁻¹ (A) | 313 cm⁻¹ (A) | 319 cm⁻¹ (A) |
| --- | --- | --- | --- | --- | --- |
| Na1 | 0.049 -0.069 -0.077 | 0.047 -0.013 0.040 | -0.040 0.020 -0.007 | -0.051 0.008 0.018 | -0.032 0.005 0.016 |
| Na2 | -0.103 -0.047 -0.070 | -0.116 0.051 -0.067 | -0.115 0.009 -0.018 | -0.011 0.008 0.004 | 0.016 -0.008 -0.012 |
| Cl1 | -0.218 0.212 -0.010 | -0.138 0.006 -0.068 | -0.022 -0.039 -0.207 | 0.037 -0.009 -0.025 | -0.036 0.031 0.025 |
| Cl2 | 0.151 0.206 -0.022 | 0.019 -0.024 0.119 | -0.036 -0.142 -0.048 | -0.106 -0.121 0.138 | -0.032 -0.059 0.094 |
| Cl3 | 0.112 -0.057 -0.014 | 0.000 -0.113 -0.065 | 0.045 0.148 0.181 | 0.089 0.367 -0.508 | 0.031 0.318 -0.481 |
| Cl4 | 0.151 -0.062 0.041 | -0.086 0.082 -0.106 | 0.070 0.035 0.181 | 0.099 0.177 -0.047 | -0.030 -0.175 0.077 |
| Cl5 | -0.039 -0.146 0.061 | -0.171 0.083 -0.004 | -0.099 0.004 0.206 | -0.106 0.454 -0.128 | 0.206 -0.439 0.168 |
| Cl6 | 0.018 -0.055 -0.027 | 0.216 0.270 0.100 | -0.128 0.060 0.087 | -0.006 -0.042 0.026 | -0.031 0.016 0.016 |
| Cl7 | -0.061 -0.047 0.052 | 0.023 -0.114 0.048 | 0.079 0.042 0.067 | 0.001 -0.056 -0.003 | -0.011 -0.049 -0.032 |
| Cl8 | 0.056 -0.264 0.055 | -0.130 0.098 -0.065 | 0.038 0.085 -0.035 | -0.052 -0.025 0.028 | 0.002 -0.006 0.000 |
| Cu1 | -0.392 0.533 -0.156 | -0.185 -0.014 -0.001 | -0.265 -0.281 -0.394 | -0.046 0.061 0.011 | 0.040 0.015 -0.021 |
| Cu2 | 0.253 0.004 -0.010 | -0.122 -0.068 0.028 | 0.181 0.080 0.147 | 0.085 -0.162 0.102 | 0.149 -0.126 0.189 |
| Cu3 | -0.007 0.058 -0.010 | 0.558 -0.416 0.153 | -0.179 -0.245 -0.339 | -0.117 -0.120 0.125 | -0.087 -0.098 0.106 |
| Cu4 | 0.224 -0.088 0.035 | 0.157 0.268 0.006 | 0.130 0.103 0.258 | 0.119 -0.375 0.110 | -0.156 0.418 -0.190 |
| Te1 | -0.122 -0.197 0.090 | -0.117 -0.006 -0.098 | 0.188 0.127 0.015 | 0.020 0.021 0.018 | -0.008 0.045 0.010 |

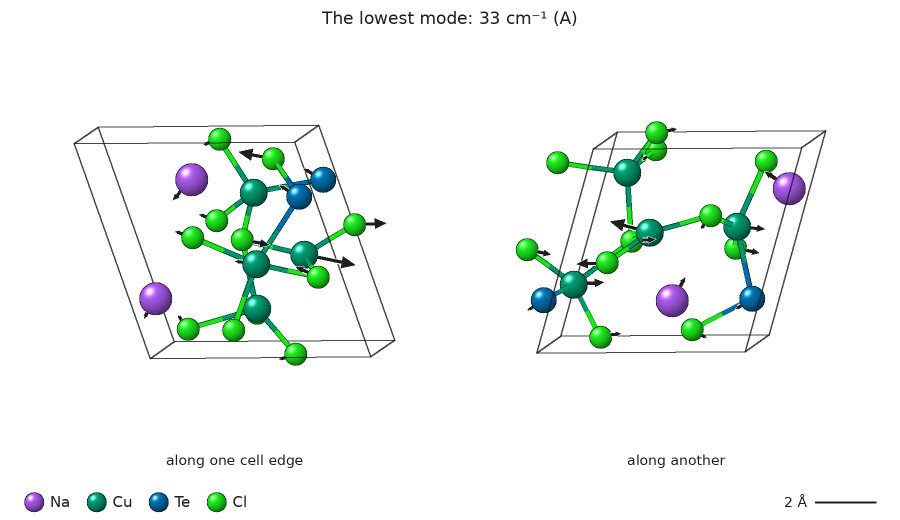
The lowest mode of polymorph F1 of Na2Cu4TeCl8, at 33 cm⁻¹ (A). Its kinetic energy and motion: Cu 59%, Cl 32%. The arrows give the atoms' displacements, much enlarged and seen along two edges of the cell. Those under 15% of the largest are left out.

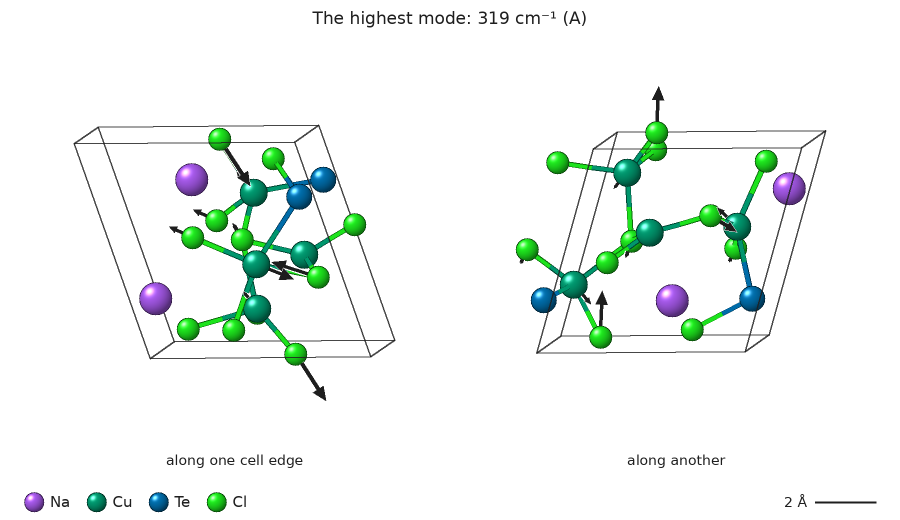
The highest mode of polymorph F1 of Na2Cu4TeCl8, at 319 cm⁻¹ (A). Its kinetic energy and motion: Cl 66%, Cu 34%; stretches Cu–Cl. The arrows give the atoms' displacements, much enlarged and seen along two edges of the cell. Those under 15% of the largest are left out.

### Convergence and error bars

To test the settings, a mode was frozen in, by 0.03 Å for the atom that moves most, in both senses. The table has its normal coordinate Q in Å √amu, and the returned forces projected on it, in eV/(Å √amu). The frequency is 521.47 times the root of (F₋ − F₊)/2Q.

| Mode | k-mesh | Cutoff (eV) | Q | F₊ | F₋ | cm⁻¹ |
| --- | --- | --- | --- | --- | --- | --- |
| 48 cm⁻¹ (A) | 5×5×4 | 500 | 0.43351 | -0.003621 | 0.003790 | 48.21 |
| 48 cm⁻¹ (A) | 7×7×6 | 500 | 0.43351 | -0.003621 | 0.003790 | 48.21 |
| 48 cm⁻¹ (A) | 5×5×4 | 650 | 0.43351 | -0.003637 | 0.003768 | 48.19 |
| 319 cm⁻¹ (A) | 5×5×4 | 500 | 0.30936 | -0.121573 | 0.111743 | 320.23 |
| 319 cm⁻¹ (A) | 7×7×6 | 500 | 0.30936 | -0.121575 | 0.111740 | 320.23 |
| 319 cm⁻¹ (A) | 5×5×4 | 650 | 0.30936 | -0.121569 | 0.111724 | 320.21 |

So the mode at 48 cm⁻¹ (A) moves by 0.00 for the finer mesh, 0.02 for the higher cutoff, 0.07 for freezing the mode in place of single atoms and 0.11 for the noise in the force constants, which add in quadrature to ±0.2 cm⁻¹.

So the mode at 319 cm⁻¹ (A) moves by 0.00 for the finer mesh, 0.02 for the higher cutoff, 0.76 for freezing the mode in place of single atoms and 0.04 for the noise in the force constants, which add in quadrature to ±0.8 cm⁻¹.

The error bars are numerical, and rounded up. They leave out the functional's own error, which is usually the larger, and all effects of temperature.

### Against the learned potential

The search kept no frequencies for this cell, so they can't be compared.

```
Our DFT code, r²SCAN+rVV10, a relaxation of the cell and the atoms: 15 atoms (P1 at rest), 5×5×4 k-points, 500 eV, 19.9 min on 16 CPU threads (Intel(R) Xeon(R) Processor)
Our DFT code, r²SCAN+rVV10, the forces and stress at rest: 15 atoms (P1 at rest), 5×5×4 k-points, 500 eV, 80 s on 16 CPU threads (Intel(R) Xeon(R) Processor @ 2.30GHz)
Our DFT code, r²SCAN+rVV10, the forces of a displaced cell: 15 atoms (P1 at rest), 5×5×4 k-points, 500 eV, 57 s (median of 76 runs) on 16 CPU threads (Intel(R) Xeon(R) Processor @ 2.30GHz)
Our DFT code, r²SCAN+rVV10, the forces of a displaced cell: 15 atoms (P1 at rest), 5×5×4 k-points, 500 eV, 53 s (median of 14 runs) on 16 CPU threads (Intel(R) Xeon(R) Processor)
Our DFT code, r²SCAN+rVV10, the forces of a frozen mode: 15 atoms (P1 at rest), 5×5×4 k-points, 500 eV, 55 s (median of 2 runs) on 16 CPU threads (Intel(R) Xeon(R) Processor @ 2.30GHz)
Our DFT code, r²SCAN+rVV10, the forces of a frozen mode: 15 atoms (P1 at rest), 5×5×4 k-points, 500 eV, 50 s (median of 2 runs) on 16 CPU threads (Intel(R) Xeon(R) Processor)
Our DFT code, r²SCAN+rVV10, the forces of a frozen mode: 15 atoms (P1 at rest), 7×7×6 k-points, 500 eV, 117 s (median of 2 runs) on 16 CPU threads (Intel(R) Xeon(R) Processor @ 2.30GHz)
Our DFT code, r²SCAN+rVV10, the forces of a frozen mode: 15 atoms (P1 at rest), 7×7×6 k-points, 500 eV, 118 s (median of 2 runs) on 16 CPU threads (Intel(R) Xeon(R) Processor)
Our DFT code, r²SCAN+rVV10, the forces of a frozen mode: 15 atoms (P1 at rest), 5×5×4 k-points, 650 eV, 78 s (median of 3 runs) on 16 CPU threads (Intel(R) Xeon(R) Processor @ 2.30GHz)
Our DFT code, r²SCAN+rVV10, the forces of a frozen mode: 15 atoms (P1 at rest), 5×5×4 k-points, 650 eV, 71 s on 16 CPU threads (Intel(R) Xeon(R) Processor)
```

### Limits

Only Γ was calculated, so these modes say nothing of distortions that enlarge the cell. They are harmonic, at 0 K.

## Permittivity and Born charges: polymorph F1 of Na2Cu4TeCl8

The state of this polymorph that was run is F1-1.

### The electrons' response

A steady field polarises the electrons while the nuclei stay where they are. Density-functional perturbation theory gives that response, local fields included, here in r²SCAN in our DFT code, starting from a mesh of 4×4×4 k-points. The cell is the one that was relaxed for the vibrations, in r²SCAN+rVV10, and the axes are its Cartesian ones. The gap in this run is 0.89 eV.

It printed the following, with the sites numbered from 0 in the order Na1, Na2, Cl1, Cl2, Cl3, Cl4, Cl5, Cl6, Cl7, Cl8, Cu1, Cu2, Cu3, Cu4, Te1.

```
  ε∞ (high-frequency dielectric tensor):
        4.056647     0.140731    -0.066870
        0.140731     3.918637     0.242158
       -0.066870     0.242158     4.713842
  Born effective charges Z* (e; rows j = field, columns β = displacement):
    site 0:
         1.32622    0.15040    0.14400
         0.14508    1.22329   -0.01853
         0.12327   -0.15368    1.11303
    site 1:
         0.86074    0.03897   -0.20616
        -0.09287    1.35418   -0.02706
        -0.28461   -0.05305    1.35385
    site 2:
        -1.45192   -0.65568    0.47561
        -0.41665   -1.16590    0.20257
         0.43616    0.30063   -0.78017
    site 3:
        -1.02537   -0.06656    0.16631
        -0.08642   -0.83316   -0.01603
         0.25565    0.14043   -1.27229
    site 4:
        -0.84005    0.06963   -0.07159
         0.09862   -0.85592    0.43648
         0.03270    0.39878   -1.42515
    site 5:
        -0.87432   -0.23650    0.08171
        -0.26420   -1.28661   -0.03844
        -0.11843   -0.26624   -0.71125
    site 6:
        -0.94370    0.12475   -0.33261
         0.00818   -0.75268    0.32316
        -0.23065    0.42569   -0.99353
    site 7:
        -1.07167    0.11670    0.16904
         0.19445   -0.75146   -0.15037
         0.35047   -0.13185   -1.45050
    site 8:
        -0.60812   -0.08954   -0.51294
        -0.25471   -0.66282   -0.98700
        -0.51394   -0.17771   -2.22830
    site 9:
        -1.70218   -0.77353    0.74173
        -0.43819   -0.72930    0.11677
         0.74290    0.32867   -1.06637
    site 10:
         0.91295    0.17711   -0.01640
         0.05846    0.81816    0.08856
        -0.01596   -0.03863    0.82207
    site 11:
         0.84045    0.19172   -0.01131
         0.09819    0.44161   -0.32097
        -0.18310   -0.10145    0.91518
    site 12:
         0.76558    0.04120   -0.12839
         0.00160    0.70198    0.14250
        -0.24989   -0.22513    1.09986
    site 13:
         0.86589   -0.33832   -0.24339
        -0.15011    0.70865   -0.17927
        -0.08090   -0.36579    1.01839
    site 14:
         2.94552    1.24964   -0.25561
         1.09856    1.78998    0.42764
        -0.26367   -0.08066    3.60519
  Z* charge neutrality: 1.640e-2 e pre-enforcement
  solved inside a basis spanned on kpoints, on 6×6×6 k-points, taken by the longest dipole's decay: ε∞ is read to err by 1.7e-2, Z* by 1.2e-1 e
```

From the change between its meshes, our DFT code puts the error of ε∞ at 0.017 and that of the charges at 0.12 e.

The principal values of the electronic permittivity ε∞ are 3.769, 4.138 and 4.783, with a mean of 4.230. Their square roots, 1.941, 2.034 and 2.187, are the refractive indices well below the gap and above the vibrations.

### Born charges

A Born charge Z*(αβ) is the dipole along α that appears for each Å that the atom moves along β, which is also the force along β in a field along α. The charges have to sum to zero over the cell. Our DFT code's raw ones missed that by 0.016 e, which it took off itself. The printed tensors come to the following in e, for one atom of each site:

| Site | Atoms | Mean | Principal values of the symmetric part |
| --- | --- | --- | --- |
| Na1 | 1 | 1.221 | 0.96 1.25 1.44 |
| Na2 | 1 | 1.190 | 0.76 1.35 1.46 |
| Cl1 | 1 | -1.133 | -2.07 -0.78 -0.55 |
| Cl2 | 1 | -1.044 | -1.41 -0.92 -0.81 |
| Cl3 | 1 | -1.040 | -1.65 -0.86 -0.62 |
| Cl4 | 1 | -0.957 | -1.43 -0.78 -0.66 |
| Cl5 | 1 | -0.897 | -1.42 -0.82 -0.45 |
| Cl6 | 1 | -1.091 | -1.63 -0.96 -0.69 |
| Cl7 | 1 | -1.166 | -2.57 -0.47 -0.46 |
| Cl8 | 1 | -1.166 | -2.43 -0.68 -0.39 |
| Cu1 | 1 | 0.851 | 0.73 0.83 0.99 |
| Cu2 | 1 | 0.732 | 0.34 0.77 1.08 |
| Cu3 | 1 | 0.856 | 0.68 0.70 1.19 |
| Cu4 | 1 | 0.864 | 0.38 1.04 1.18 |
| Te1 | 1 | 2.780 | 1.03 3.53 3.79 |

The mean Born charges are +1.21 on Na (nominally +1), -1.06 on Cl (nominally -1), +0.83 on Cu (nominally +2) and +2.78 on Te (nominally -2). A Born charge differs from the ion's own charge because electrons shift along the bonds as their lengths change. The nominal charges are only those assumed for the formula, and needn't be the ions' own.

### The lattice's part

In a slow field the ions move too, along the modes that were calculated for the vibrations at Γ. A mode with the mass-weighted eigenvector e has the dipole p(α) = Σ Z*(αβ) e(β)/√m, summed over the atoms, and adds 4π(e²/4πε₀) p(α) p(β)/(V ω²) to the permittivity, where e²/4πε₀ = 14.400 eV Å.

For the mode that adds most, at 48 cm⁻¹ (A), |p|² is 0.02308 e²/amu, ω² is 0.00852 eV/Å²/amu and V is 343.41 Å³. So it adds 4π × 14.400 × 0.02308/(343.41 × 0.00852) = 1.427 to the trace, or 0.476 to the mean. All the real modes that carry a dipole follow.

| cm⁻¹ | Symmetry | Dipole p (e/√amu) | Δε xx | yy | zz | yz | xz | xy | Mean |
| --- | --- | --- | --- | --- | --- | --- | --- | --- | --- |
| 33.1 | A | -0.0545 -0.0041 -0.0492 | 0.388 | 0.002 | 0.316 | 0.026 | 0.350 | 0.029 | 0.236 |
| 39.8 | A | 0.0310 -0.0564 -0.0483 | 0.087 | 0.287 | 0.210 | 0.246 | -0.135 | -0.158 | 0.195 |
| 48.1 | A | -0.0197 -0.0463 -0.1433 | 0.024 | 0.132 | 1.270 | 0.410 | 0.175 | 0.056 | 0.476 |
| 55.8 | A | -0.0551 -0.0760 0.0095 | 0.140 | 0.266 | 0.004 | -0.033 | -0.024 | 0.193 | 0.137 |
| 58.4 | A | 0.0336 0.0189 0.0379 | 0.047 | 0.015 | 0.060 | 0.030 | 0.054 | 0.027 | 0.041 |
| 60.5 | A | -0.0120 -0.0220 -0.0363 | 0.006 | 0.019 | 0.052 | 0.031 | 0.017 | 0.010 | 0.025 |
| 66.8 | A | 0.1127 0.1617 0.0313 | 0.408 | 0.839 | 0.031 | 0.163 | 0.113 | 0.585 | 0.426 |
| 71.5 | A | 0.0464 -0.0380 -0.0341 | 0.060 | 0.040 | 0.033 | 0.036 | -0.044 | -0.049 | 0.044 |
| 74.0 | A | -0.0429 -0.0760 -0.0100 | 0.048 | 0.151 | 0.003 | 0.020 | 0.011 | 0.085 | 0.067 |
| 75.5 | A | -0.0440 0.0150 -0.0115 | 0.049 | 0.006 | 0.003 | -0.004 | 0.013 | -0.017 | 0.019 |
| 86.6 | A | 0.0257 -0.0125 -0.0803 | 0.013 | 0.003 | 0.123 | 0.019 | -0.039 | -0.006 | 0.046 |
| 88.5 | A | 0.0428 0.0730 0.0681 | 0.033 | 0.097 | 0.085 | 0.091 | 0.053 | 0.057 | 0.072 |
| 95.1 | A | -0.0313 -0.0564 0.0179 | 0.016 | 0.050 | 0.005 | -0.016 | -0.009 | 0.028 | 0.024 |
| 97.1 | A | -0.0983 -0.1530 0.0906 | 0.147 | 0.356 | 0.125 | -0.211 | -0.135 | 0.229 | 0.209 |
| 105.6 | A | 0.0932 0.1594 0.1801 | 0.112 | 0.326 | 0.417 | 0.369 | 0.216 | 0.191 | 0.285 |
| 108.5 | A | 0.0010 0.1144 -0.0245 | 0.000 | 0.159 | 0.007 | -0.034 | 0.000 | 0.001 | 0.056 |
| 115.6 | A | 0.1055 0.0072 -0.0347 | 0.119 | 0.001 | 0.013 | -0.003 | -0.039 | 0.008 | 0.044 |
| 123.5 | A | -0.0056 0.0330 -0.0120 | 0.000 | 0.010 | 0.001 | -0.004 | 0.001 | -0.002 | 0.004 |
| 127.5 | A | 0.0140 -0.0789 0.0843 | 0.002 | 0.055 | 0.063 | -0.059 | 0.010 | -0.010 | 0.040 |
| 134.0 | A | 0.0622 0.2365 0.0002 | 0.031 | 0.446 | 0.000 | 0.000 | 0.000 | 0.117 | 0.159 |
| 143.2 | A | -0.0637 0.1135 0.1839 | 0.028 | 0.090 | 0.236 | 0.146 | -0.082 | -0.050 | 0.118 |
| 151.0 | A | -0.0299 0.0774 -0.1580 | 0.006 | 0.038 | 0.157 | -0.077 | 0.030 | -0.015 | 0.067 |
| 153.8 | A | 0.1452 0.1403 -0.1343 | 0.128 | 0.119 | 0.109 | -0.114 | -0.118 | 0.123 | 0.119 |
| 159.3 | A | 0.0553 0.1997 0.0504 | 0.017 | 0.225 | 0.014 | 0.057 | 0.016 | 0.062 | 0.086 |
| 162.6 | A | -0.2319 0.0476 0.1659 | 0.291 | 0.012 | 0.149 | 0.043 | -0.208 | -0.060 | 0.151 |
| 167.1 | A | 0.2186 0.0816 -0.2153 | 0.245 | 0.034 | 0.238 | -0.090 | -0.242 | 0.092 | 0.172 |
| 174.2 | A | -0.0474 0.1237 0.2230 | 0.011 | 0.072 | 0.235 | 0.130 | -0.050 | -0.028 | 0.106 |
| 183.4 | A | 0.2705 -0.0068 0.1430 | 0.311 | 0.000 | 0.087 | -0.004 | 0.165 | -0.008 | 0.133 |
| 189.6 | A | 0.0187 0.0234 -0.3866 | 0.001 | 0.002 | 0.595 | -0.036 | -0.029 | 0.002 | 0.200 |
| 197.3 | A | 0.1471 0.0388 -0.1164 | 0.080 | 0.006 | 0.050 | -0.017 | -0.063 | 0.021 | 0.045 |
| 203.9 | A | -0.0975 0.0046 0.1830 | 0.033 | 0.000 | 0.115 | 0.003 | -0.061 | -0.002 | 0.049 |
| 217.6 | A | 0.1277 -0.0222 0.0350 | 0.049 | 0.001 | 0.004 | -0.002 | 0.014 | -0.009 | 0.018 |
| 223.0 | A | 0.1106 0.2356 0.0572 | 0.035 | 0.160 | 0.009 | 0.039 | 0.018 | 0.075 | 0.068 |
| 232.2 | A | 0.3492 -0.0704 0.1586 | 0.324 | 0.013 | 0.067 | -0.030 | 0.147 | -0.065 | 0.135 |
| 236.1 | A | 0.0630 0.1121 0.1457 | 0.010 | 0.032 | 0.055 | 0.042 | 0.024 | 0.018 | 0.032 |
| 243.5 | A | -0.0198 -0.0506 -0.0302 | 0.001 | 0.006 | 0.002 | 0.004 | 0.001 | 0.002 | 0.003 |
| 251.4 | A | -0.2796 -0.0767 0.2065 | 0.177 | 0.013 | 0.097 | -0.036 | -0.131 | 0.049 | 0.096 |
| 256.0 | A | -0.0248 -0.0745 -0.2699 | 0.001 | 0.012 | 0.159 | 0.044 | 0.015 | 0.004 | 0.058 |
| 262.2 | A | -0.2138 -0.1807 0.0968 | 0.095 | 0.068 | 0.020 | -0.036 | -0.043 | 0.081 | 0.061 |
| 275.9 | A | 0.0670 0.0467 -0.1018 | 0.008 | 0.004 | 0.019 | -0.009 | -0.013 | 0.006 | 0.011 |
| 312.8 | A | 0.0502 -0.2041 0.2302 | 0.004 | 0.061 | 0.078 | -0.069 | 0.017 | -0.015 | 0.047 |
| 319.5 | A | -0.0306 0.0686 0.0467 | 0.001 | 0.007 | 0.003 | 0.004 | -0.002 | -0.003 | 0.004 |

With ε∞, the static permittivity is:

```
 7.646   1.798  -0.077
 1.798   8.159   1.312
-0.077   1.312  10.034
```

Its principal values are 5.87, 9.03 and 10.93, with a mean of 8.61, of which the lattice gives 51%. It is the value at fixed cell shape, harmonic and at 0 K.

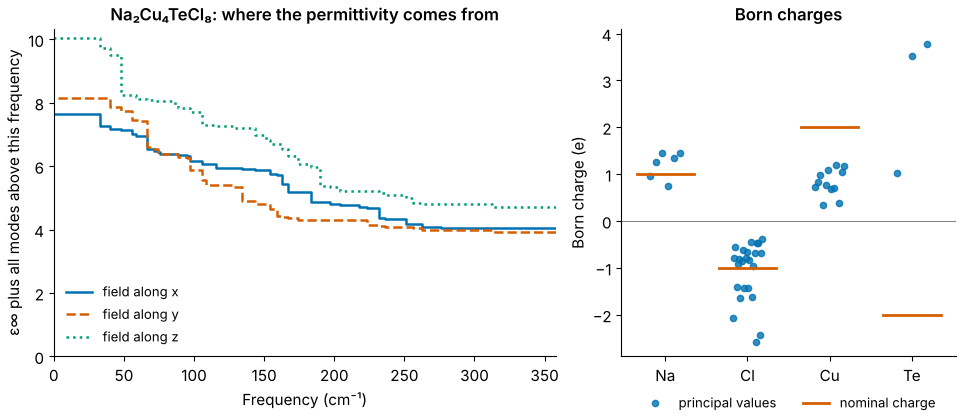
Left: the diagonal entries of the permittivity of polymorph F1 of Na2Cu4TeCl8, as ε∞ plus what each real polar mode adds, summed from the highest mode down, so that they reach the static values at zero frequency. Right: the three principal values of the Born charge of each site, by element.

### Longitudinal modes

A long longitudinal wave of polarisation carries its own field, which stiffens it. For a wave along the unit vector q, the dynamical matrix gains 4π(e²/4πε₀) (q·p)(q·p)′/(V q·ε∞·q) between any two polar modes. The table has the polar modes' frequencies in cm⁻¹, in order, without that field and for waves along each axis. A row needn't be one mode throughout, since the field mixes them.

| No field | q along x | q along y | q along z |
| --- | --- | --- | --- |
| 33.1 | 33.9 | 33.1 | 33.6 |
| 39.8 | 40.1 | 40.5 | 40.2 |
| 48.1 | 48.2 | 48.5 | 51.5 |
| 55.8 | 56.2 | 56.5 | 55.8 |
| 58.4 | 58.5 | 58.4 | 58.6 |
| 60.5 | 60.5 | 60.6 | 60.8 |
| 66.8 | 68.5 | 69.8 | 66.9 |
| 71.5 | 71.9 | 71.8 | 71.7 |
| 74.0 | 74.3 | 75.2 | 74.0 |
| 75.5 | 75.9 | 75.7 | 75.5 |
| 86.6 | 86.6 | 86.6 | 87.0 |
| 88.5 | 88.7 | 89.0 | 89.0 |
| 95.1 | 95.1 | 95.2 | 95.1 |
| 97.1 | 98.1 | 99.2 | 97.7 |
| 105.6 | 106.5 | 107.2 | 108.1 |
| 108.5 | 108.5 | 111.8 | 108.8 |
| 115.6 | 116.7 | 115.6 | 115.7 |
| 123.5 | 123.5 | 123.6 | 123.5 |
| 127.5 | 127.6 | 127.9 | 128.0 |
| 134.0 | 134.3 | 138.8 | 134.0 |
| 143.2 | 143.4 | 145.0 | 144.7 |
| 151.0 | 151.1 | 151.4 | 151.9 |
| 153.8 | 154.7 | 155.3 | 154.9 |
| 159.3 | 159.4 | 162.3 | 159.4 |
| 162.6 | 164.4 | 164.9 | 163.5 |
| 167.1 | 171.3 | 169.1 | 169.2 |
| 174.2 | 174.4 | 178.0 | 176.9 |
| 183.4 | 189.1 | 183.4 | 184.1 |
| 189.6 | 189.8 | 189.7 | 196.2 |
| 197.3 | 199.4 | 197.5 | 200.5 |
| 203.9 | 204.9 | 203.9 | 211.3 |
| 217.6 | 218.4 | 217.6 | 217.8 |
| 223.0 | 223.6 | 227.4 | 223.3 |
| 232.2 | 235.9 | 232.7 | 233.5 |
| 236.1 | 240.3 | 237.8 | 238.2 |
| 243.5 | 243.5 | 243.8 | 243.5 |
| 251.4 | 255.9 | 251.9 | 252.8 |
| 256.0 | 257.3 | 256.5 | 261.2 |
| 262.2 | 271.8 | 265.7 | 267.0 |
| 275.9 | 277.6 | 276.1 | 277.5 |
| 312.8 | 313.0 | 315.7 | 316.6 |
| 319.5 | 319.6 | 320.1 | 319.8 |

The Lyddane–Sachs–Teller relation checks the bookkeeping: the product of the squared frequencies with the field, over that without it, has to equal ε(0)/ε∞ along q. Along x the product is 1.885, and 7.646/4.057 = 1.885. Along y the product is 2.082, and 8.159/3.919 = 2.082. Along z the product is 2.129, and 10.034/4.714 = 2.129.

Over all directions the highest polar vibration reaches 321 cm⁻¹, against 319 without the field.

### Error bars

The mean of ε∞ is 4.23 ± 0.02. Worked out again, it changes by 0.017 with ε∞ raised by the program's estimate of its error.

The mean static permittivity is 8.61 ± 0.30. Worked out again, it changes by 0.019 with every frequency raised by 0.14%, as the tests moved the first frozen mode, with its noise added in quadrature; by 0.297 with the Born charges raised by the program's estimate of their error; by 0.017 with ε∞ raised by the program's estimate of its error. In quadrature those give 0.298.

The error bars are numerical, and rounded up. They leave out the functional's own error, which is usually the larger, and all effects of temperature.

```
Our DFT code, r²SCAN, ε∞ and the Born charges: 15 atoms (P1 at rest), 4×4×4 k-points, 500 eV, 8.6 min on 16 CPU threads (Intel(R) Xeon(R) Processor)
```

### Limits

The static value is harmonic, at 0 K and fixed cell shape, and leaves out any conduction by ions or electrons. The gap in r²SCAN is 0.89 eV. Such functionals usually make gaps too narrow, which makes ε∞ too high. At a narrow gap ε∞ converges slowly with the k-points, and our DFT code's own estimate of that error, on which the error bars rest, can be too small.

## Piezoelectricity, polarisation and second harmonics: polymorph F1 of Na2Cu4TeCl8

The state of this polymorph that was run is F1-1.

### Strained cells

The point group 1 has no inversion centre, so a strain can polarise the crystal. The relaxed cell was strained in each of the six ways, in both senses, with the atoms held at their fractional places. Each cell gave its polarisation as a Berry phase, its stress and its forces, in r²SCAN+rVV10 in our DFT code, on a mesh of 5×5×5 k-points. Shears are engineering strains, and a positive stress is a tension. The phases are along the cell's three vectors, in cycles, and only their changes mean anything. For each cell our DFT code printed the axis, the mesh, and the electronic, ionic and total phases, and returned the stress in GPa, as xx, yy, zz, yz, xz and xy, and the forces in eV/Å:

```
strain xx +1%
b1 5×5×5 -0.98592712 79.80593970 78.82001259
b2 5×5×5 0.20191218 90.90032768 91.10223986
b3 5×5×5 0.62302188 81.73841764 82.36143952
stress 0.6953 0.2868 0.3170 -0.0411 -0.1202 0.0739
Na1 -0.00825 0.00882 0.00097
Na2 0.00095 0.00118 0.00319
Cl1 -0.01023 -0.05329 -0.00884
Cl2 -0.04762 0.01934 0.01063
Cl3 -0.01455 -0.01913 -0.00867
Cl4 0.02190 0.03439 0.01565
Cl5 -0.09033 -0.06880 0.04513
Cl6 0.08350 0.01704 0.02561
Cl7 -0.05311 0.00553 -0.02034
Cl8 0.09960 0.04634 -0.04617
Cu1 0.04776 0.04887 -0.00481
Cu2 -0.00700 0.00203 -0.01535
Cu3 -0.03325 0.00529 -0.01346
Cu4 0.00809 0.01151 0.00252
Te1 0.00260 -0.05913 0.01390

strain xx -1%
b1 5×5×5 -0.99035294 79.80593970 78.81558677
b2 5×5×5 0.20222315 90.90032768 91.10255083
b3 5×5×5 0.62245204 81.73841764 82.36086968
stress -0.7590 -0.3092 -0.3406 0.0380 0.1264 -0.0864
Na1 0.00939 -0.00834 -0.00135
Na2 -0.00117 0.00035 -0.00562
Cl1 0.01170 0.05499 0.00839
Cl2 0.05437 -0.01734 -0.01367
Cl3 0.01331 0.02041 0.00882
Cl4 -0.02306 -0.03526 -0.01538
Cl5 0.09890 0.07175 -0.04828
Cl6 -0.09590 -0.01818 -0.02684
Cl7 0.05717 -0.00657 0.02258
Cl8 -0.10874 -0.05129 0.05165
Cu1 -0.05639 -0.05448 0.00942
Cu2 0.00514 -0.00292 0.02021
Cu3 0.04352 -0.00609 0.01416
Cu4 -0.00926 -0.01180 -0.00461
Te1 0.00104 0.06477 -0.01948

strain yy +1%
b1 5×5×5 -0.98696398 79.80593970 78.81897572
b2 5×5×5 0.20621468 90.90032768 91.10654236
b3 5×5×5 0.62435227 81.73841764 82.36276991
stress 0.2839 0.8018 0.2971 -0.0428 -0.0404 -0.0366
Na1 0.00092 0.00702 -0.00211
Na2 -0.01072 0.01293 0.00077
Cl1 0.01377 -0.06374 -0.01065
Cl2 0.03023 0.09684 -0.03143
Cl3 -0.03737 -0.02941 0.01926
Cl4 0.02848 0.10138 -0.00860
Cl5 0.03341 -0.10893 0.04490
Cl6 -0.00557 -0.00544 0.01832
Cl7 -0.02067 0.03057 -0.01323
Cl8 0.03287 0.01890 -0.01031
Cu1 -0.03721 -0.04983 0.02013
Cu2 -0.06533 0.07461 0.00267
Cu3 0.02644 0.01834 -0.01326
Cu4 -0.01288 0.03184 0.00474
Te1 0.02365 -0.13508 -0.02123

strain yy -1%
b1 5×5×5 -0.98921746 79.80593970 78.81672225
b2 5×5×5 0.19795246 90.90032768 91.09828014
b3 5×5×5 0.62118770 81.73841764 82.35960533
stress -0.3122 -0.8782 -0.3171 0.0409 0.0342 0.0436
Na1 -0.00151 -0.00680 0.00172
Na2 0.01264 -0.01293 -0.00229
Cl1 -0.01680 0.06378 0.01173
Cl2 -0.03102 -0.10489 0.03347
Cl3 0.04046 0.03068 -0.02138
Cl4 -0.03107 -0.10975 0.01369
Cl5 -0.04173 0.11666 -0.04769
Cl6 0.00424 0.00789 -0.01846
Cl7 0.02369 -0.03646 0.01506
Cl8 -0.03536 -0.01837 0.01172
Cu1 0.04367 0.05893 -0.02083
Cu2 0.07187 -0.08770 -0.00362
Cu3 -0.02910 -0.01773 0.01438
Cu4 0.01676 -0.03443 -0.00757
Te1 -0.02670 0.15110 0.02005

strain zz +1%
b1 5×5×5 -0.99118352 79.80593970 78.81475619
b2 5×5×5 0.19938521 90.90032768 91.09971289
b3 5×5×5 0.62098931 81.73841764 82.35940695
stress 0.3129 0.2962 0.7201 -0.0437 0.0091 0.0241
Na1 0.00426 0.00080 0.01197
Na2 0.00383 0.00105 -0.01483
Cl1 -0.00869 -0.01474 -0.00017
Cl2 -0.02073 0.02158 -0.04592
Cl3 -0.03210 0.00581 -0.03942
Cl4 0.03276 0.05431 -0.00975
Cl5 0.00149 -0.02960 0.01322
Cl6 -0.01286 0.01415 0.06273
Cl7 -0.05512 0.01863 -0.07922
Cl8 0.03458 0.01716 -0.01796
Cu1 -0.00214 -0.01124 0.00028
Cu2 0.01284 -0.02267 0.02225
Cu3 0.01707 -0.00403 0.01431
Cu4 0.01112 -0.01182 0.01696
Te1 0.01373 -0.03939 0.06554

strain zz -1%
b1 5×5×5 -0.98504042 79.80593970 78.82089929
b2 5×5×5 0.20500294 90.90032768 91.10533062
b3 5×5×5 0.62464731 81.73841764 82.36306495
stress -0.3449 -0.3181 -0.7835 0.0396 -0.0254 -0.0270
Na1 -0.00574 0.00131 -0.01327
Na2 -0.00272 0.00160 0.01446
Cl1 0.00883 0.01213 -0.00028
Cl2 0.02463 -0.02104 0.05396
Cl3 0.03579 -0.00827 0.04205
Cl4 -0.03502 -0.05468 0.01194
Cl5 -0.00537 0.02867 -0.01378
Cl6 0.01550 -0.01557 -0.06597
Cl7 0.06230 -0.01831 0.09215
Cl8 -0.03765 -0.01862 0.01744
Cu1 0.00262 0.01260 0.00352
Cu2 -0.01522 0.02366 -0.02394
Cu3 -0.01816 0.00184 -0.02437
Cu4 -0.01527 0.01165 -0.01865
Te1 -0.01447 0.04302 -0.07529

strain yz +2%
b1 5×5×5 -0.98766617 79.80593970 78.81827354
b2 5×5×5 0.20546981 90.90032768 91.10579749
b3 5×5×5 0.62739631 81.73841764 82.36581394
stress -0.0939 -0.1011 -0.1009 0.4317 0.0334 -0.0780
Na1 -0.01072 -0.00267 -0.00615
Na2 -0.01377 -0.00065 -0.00736
Cl1 0.06304 -0.02035 -0.02727
Cl2 -0.01960 -0.02070 0.00120
Cl3 0.10602 0.01803 0.01880
Cl4 0.02801 -0.02795 0.05583
Cl5 -0.01416 0.07964 -0.04072
Cl6 0.00105 0.01631 0.00363
Cl7 -0.03107 -0.02198 -0.03457
Cl8 -0.03238 -0.02177 0.02407
Cu1 -0.03972 0.03617 0.00822
Cu2 -0.05240 0.04008 -0.03064
Cu3 -0.03621 -0.04651 0.05771
Cu4 0.00322 -0.00247 -0.01242
Te1 0.04873 -0.02519 -0.01036

strain yz -2%
b1 5×5×5 -0.98861978 79.80593970 78.81731992
b2 5×5×5 0.19898944 90.90032768 91.09931711
b3 5×5×5 0.61819498 81.73841764 82.35661261
stress 0.0644 0.0660 0.0657 -0.4422 -0.0429 0.0767
Na1 0.01076 0.00415 0.00616
Na2 0.01540 0.00136 0.00519
Cl1 -0.06404 0.01921 0.02720
Cl2 0.02131 0.02240 -0.00092
Cl3 -0.09671 -0.01556 -0.01817
Cl4 -0.03287 0.02154 -0.05365
Cl5 0.01085 -0.07986 0.04405
Cl6 0.00024 -0.01526 -0.00504
Cl7 0.03415 0.01920 0.03641
Cl8 0.02768 0.02057 -0.02274
Cu1 0.04351 -0.03407 -0.00246
Cu2 0.05235 -0.03813 0.02684
Cu3 0.02960 0.03784 -0.05741
Cu4 -0.00495 0.00153 0.00623
Te1 -0.04726 0.03507 0.00830

strain xz +2%
b1 5×5×5 -0.99074506 79.80593970 78.81519465
b2 5×5×5 0.19960985 90.90032768 91.09993753
b3 5×5×5 0.61568533 81.73841764 82.35410297
stress -0.2719 -0.0867 0.0099 0.0368 0.4992 -0.0602
Na1 -0.00079 -0.01773 0.02351
Na2 0.01345 -0.01501 -0.00847
Cl1 -0.01144 0.06051 -0.01388
Cl2 0.04800 -0.01822 -0.04569
Cl3 -0.02288 0.09124 -0.07394
Cl4 0.03219 0.03039 0.05219
Cl5 0.07268 -0.01613 0.01622
Cl6 0.03751 -0.00810 -0.04100
Cl7 -0.03660 -0.01398 -0.06669
Cl8 -0.10227 -0.03718 0.06494
Cu1 -0.01330 -0.04257 -0.01737
Cu2 -0.02972 -0.03757 0.01681
Cu3 -0.03845 -0.04108 0.05671
Cu4 0.01137 0.04613 0.04817
Te1 0.04028 0.01930 -0.01155

strain xz -2%
b1 5×5×5 -0.98580579 79.80593970 78.82013392
b2 5×5×5 0.20444352 90.90032768 91.10477120
b3 5×5×5 0.62952019 81.73841764 82.36793783
stress 0.2215 0.0626 -0.0591 -0.0393 -0.5071 0.0540
Na1 -0.00104 0.01868 -0.02298
Na2 -0.01322 0.01584 0.00426
Cl1 0.01439 -0.05889 0.01255
Cl2 -0.03726 0.01938 0.04025
Cl3 0.02452 -0.09082 0.07688
Cl4 -0.03469 -0.03106 -0.05370
Cl5 -0.07287 0.01692 -0.01497
Cl6 -0.03842 0.00625 0.03761
Cl7 0.04288 0.01434 0.07651
Cl8 0.09037 0.03167 -0.06000
Cu1 0.01317 0.03983 0.01976
Cu2 0.02745 0.03958 -0.01040
Cu3 0.03811 0.03523 -0.05579
Cu4 -0.01510 -0.04463 -0.05170
Te1 -0.03826 -0.01232 0.00171

strain xy +2%
b1 5×5×5 -0.98560694 79.80593970 78.82033277
b2 5×5×5 0.20343342 90.90032768 91.10376110
b3 5×5×5 0.62337310 81.73841764 82.36179074
stress 0.1368 -0.1008 0.0402 -0.0802 -0.0562 0.4987
Na1 0.01855 0.00262 -0.01630
Na2 0.00203 -0.01788 -0.02058
Cl1 -0.10388 0.02508 0.06285
Cl2 0.02754 0.04070 -0.01948
Cl3 -0.03716 -0.06902 0.09435
Cl4 0.06430 0.06779 0.02198
Cl5 -0.10791 0.09244 -0.01401
Cl6 0.03404 -0.00594 -0.01430
Cl7 -0.00064 -0.03744 -0.03225
Cl8 0.07925 0.06015 -0.02480
Cu1 0.08753 -0.08244 -0.03804
Cu2 0.02484 -0.10480 -0.04088
Cu3 0.01897 0.04037 -0.02998
Cu4 0.00000 -0.08477 0.03637
Te1 -0.10743 0.07313 0.03504

strain xy -2%
b1 5×5×5 -0.99047896 79.80593970 78.81546075
b2 5×5×5 0.20084478 90.90032768 91.10117246
b3 5×5×5 0.62222657 81.73841764 82.36064421
stress -0.1834 0.0593 -0.0620 0.0746 0.0580 -0.5015
Na1 -0.01762 -0.00124 0.01623
Na2 -0.00010 0.02013 0.01705
Cl1 0.10327 -0.02006 -0.06218
Cl2 -0.02364 -0.04454 0.01820
Cl3 0.03994 0.06967 -0.09646
Cl4 -0.06918 -0.06929 -0.02366
Cl5 0.10834 -0.08558 0.01278
Cl6 -0.03595 0.00663 0.01404
Cl7 0.00467 0.03436 0.03374
Cl8 -0.09025 -0.06408 0.03067
Cu1 -0.08735 0.08142 0.03844
Cu2 -0.01934 0.09722 0.04339
Cu3 -0.02066 -0.04329 0.03256
Cu4 -0.00062 0.07506 -0.03658
Te1 0.10853 -0.05642 -0.03824
```

A change of one cycle is a polarisation of one electron's charge times that vector over the volume. For the strain yy the phases change by 0.00225, 0.00826, 0.00316 over 2%. Multiplying by the unstrained vectors, dividing by 343.41 Å³ and by the strain, and taking 1 e/Å² as 16.022 C/m² gives 0.007, 0.119, 0.052 C/m² along x, y and z. Here and below a 3×6 matrix has the polarisation along x, y and z as rows and the strains xx, yy, zz, yz, xz and xy as columns. With the atoms held, and averaged over the symmetry, the piezoelectric tensor e in C/m² is:

```
 0.069   0.007  -0.071  -0.020  -0.003   0.034
-0.009   0.119  -0.072   0.026   0.003   0.018
 0.010   0.052  -0.060   0.074  -0.112   0.010
```

Real atoms don't stay put. The strain's forces on them, Λ, shift them by Φ⁻¹Λ, where Φ is the force constants, and the Born charges turn those shifts into a polarisation. The shifts, in Å for a strain of 1, are the following for one atom of each site, along x, y and z:

| Site | xx | yy | zz | yz | xz | xy |
| --- | --- | --- | --- | --- | --- | --- |
| Na1 | 0.80 0.41 -0.50 | -0.17 0.44 -0.30 | 1.08 -0.29 0.76 | -0.09 -1.00 -0.69 | -0.85 -0.44 1.07 | 0.61 -0.05 -0.36 |
| Na2 | -2.35 -0.37 -0.73 | -0.87 0.43 0.24 | -0.92 -0.37 -1.11 | -1.23 0.11 -0.62 | 0.16 -0.64 -0.37 | 0.39 -0.20 -0.25 |
| Cl1 | -2.18 0.33 -0.93 | 0.01 -1.25 -0.85 | -0.87 0.21 -0.40 | 0.37 0.02 -0.73 | -0.31 0.74 -1.04 | -0.50 -1.21 0.68 |
| Cl2 | 0.08 1.18 0.41 | 0.30 0.95 -0.01 | 0.22 -0.04 -1.07 | 0.08 -0.21 0.23 | 0.95 -0.36 -0.44 | 0.05 -0.86 0.08 |
| Cl3 | 1.10 -2.20 -1.12 | -0.57 -0.31 0.03 | 0.12 -0.65 -0.96 | 1.34 -0.18 0.54 | -0.74 2.89 1.33 | -0.05 -0.90 -0.02 |
| Cl4 | 0.95 0.24 0.29 | 0.60 1.67 -0.03 | 0.96 0.21 0.36 | 0.87 -0.02 1.14 | 0.91 -0.61 1.53 | 0.39 1.16 -0.31 |
| Cl5 | -2.37 -1.73 1.07 | 0.34 -1.40 0.71 | -0.65 -0.86 0.26 | -0.29 0.71 -0.19 | 0.73 -0.92 0.32 | -1.23 2.03 -0.03 |
| Cl6 | 2.00 2.01 0.63 | -0.38 -0.46 -0.24 | -0.30 1.03 2.06 | 0.06 1.02 0.45 | 0.13 -0.89 -0.07 | 0.40 1.03 0.35 |
| Cl7 | -2.20 -0.89 1.18 | -0.55 1.60 0.04 | -1.50 1.00 -1.48 | -0.97 -0.54 0.00 | -0.30 0.86 -1.73 | 0.04 -1.20 -0.09 |
| Cl8 | 1.67 -0.42 -0.88 | 1.04 -0.64 0.69 | 0.43 -0.71 -0.27 | -0.39 0.02 -0.48 | -0.70 -0.37 0.34 | -0.17 1.28 -0.22 |
| Cu1 | -2.22 2.27 -0.23 | -0.32 -0.80 -0.30 | -1.04 0.47 0.12 | -0.38 0.04 -0.50 | -0.58 0.09 -0.87 | 1.14 -2.27 0.36 |
| Cu2 | 1.21 -0.52 0.03 | 0.18 0.90 0.48 | 1.22 -0.25 0.09 | 0.07 0.17 0.56 | 0.25 0.02 0.03 | -0.16 -0.24 -0.20 |
| Cu3 | 0.38 0.04 0.28 | -0.26 -0.06 -0.38 | 0.41 0.64 0.35 | 0.31 -0.61 0.45 | -0.35 0.00 -0.20 | 0.47 -0.37 -0.09 |
| Cu4 | 2.43 0.49 0.54 | 0.22 -0.07 -0.13 | 0.87 0.22 1.47 | 0.21 0.52 0.18 | 1.28 -0.45 0.85 | -0.98 1.31 0.04 |
| Te1 | 0.71 -0.86 -0.05 | 0.43 -0.99 0.07 | -0.04 -0.63 -0.18 | 0.05 -0.07 -0.33 | -0.59 0.07 -0.75 | -0.41 0.50 0.04 |

They add this to e, in C/m²:

```
-0.018  -0.114   0.131  -0.120  -0.074   0.079
 0.059  -0.073  -0.025  -0.090  -0.092  -0.069
-0.104  -0.073   0.155  -0.109   0.010  -0.046
```

So the whole tensor is:

```
 0.050  -0.107   0.060  -0.139  -0.076   0.113
 0.051   0.046  -0.096  -0.064  -0.089  -0.051
-0.094  -0.021   0.095  -0.035  -0.102  -0.036
```

Its largest entry has a size of 0.14 ± 0.01 C/m². Worked out again, it changes by 0.004 with the Born charges raised by the program's estimate of their error.

The same shifts lower the elastic constants by ΛᵀΦ⁻¹Λ/V, from a mean of 77.3 GPa for C₁₁, C₂₂ and C₃₃ with the atoms held to 35.2. At zero field, in GPa, they are:

```
22.8  15.0  17.5  -3.9  -4.0   3.8
15.0  38.3  16.8   0.2  -2.8   0.9
17.5  16.8  44.7  -3.7  -2.9   1.2
-3.9   0.2  -3.7  10.5   0.2  -2.9
-4.0  -2.8  -2.9   0.2   6.6   0.4
 3.8   0.9   1.2  -2.9   0.4   3.5
```

The response to a stress is d = e C⁻¹, in pC/N:

```
 -9.50   -3.01    3.43   -3.88  -19.57   41.22
  7.78    1.19   -6.52  -14.15   -8.90  -31.74
-13.28    0.95    5.11   -6.39  -20.73   -0.86
```

Over all directions, the largest longitudinal coefficient, the charge on two faces for a force across them, is 35.8 ± 2.2 pC/N, along (-0.79, 0.59, -0.19). Worked out again, it changes by 1.77 with every frequency raised by 0.14%, as the tests moved the first frozen mode, with its noise added in quadrature; by 1.24 with the Born charges raised by the program's estimate of their error. In quadrature those give 2.16. The strained cells' mesh, cutoff and step weren't tested, and aren't in these error bars. In Kelvin's form, which doubles the shear constants, the lowest eigenvalue of the elastic constants is 3.3 GPa.

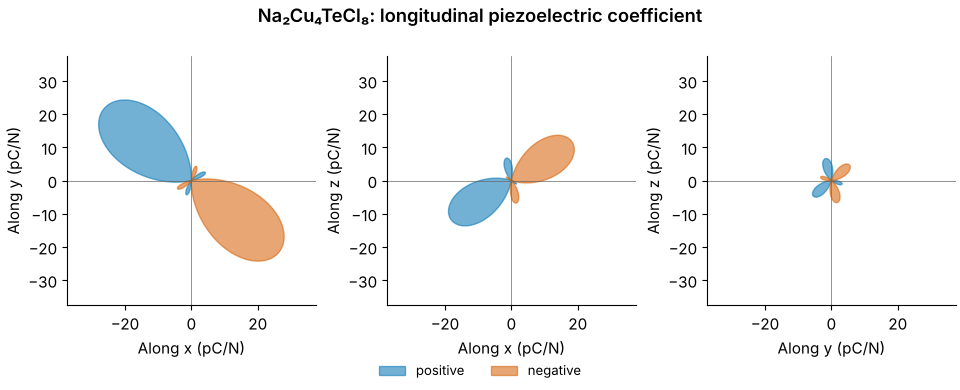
The longitudinal piezoelectric coefficient of polymorph F1 of Na2Cu4TeCl8 in the three Cartesian planes. The distance from the centre is its size along that direction, and the colour its sign. A plane that looks empty has almost none.

### Polarisation

The point group 1 is polar. A polarisation has a meaning only against a non-polar reference, and the nearest centrosymmetric arrangement that was found in this cell needs an atom to move by 2.19 Å, so none is given.

### Second harmonics

The second-harmonic coefficients weren't calculated, since third-order perturbation theory wasn't run for this cell.

The error bars are numerical, and rounded up. They leave out the functional's own error, which is usually the larger, and all effects of temperature.

```
Our DFT code, r²SCAN+rVV10, the stress and forces of a strained cell: 15 atoms (P1 at rest), 5×5×5 k-points, 500 eV, 122 s (median of 8 runs) on 16 CPU threads (Intel(R) Xeon(R) Processor @ 2.30GHz)
Our DFT code, r²SCAN+rVV10, the stress and forces of a strained cell: 15 atoms (P1 at rest), 5×5×5 k-points, 500 eV, 117 s (median of 4 runs) on 16 CPU threads (Intel(R) Xeon(R) Processor)
```

### Limits

All values are at 0 K, for a single domain.

## Infrared spectrum and reflectivity: polymorph F1 of Na2Cu4TeCl8

The state of this polymorph that was run is F1-1.

### The lines

A vibration absorbs infrared light if it moves charge. Its dipole p is the sum over the atoms of the Born charge times the mass-weighted eigenvector over the root of the mass. The modes are from r²SCAN+rVV10 and the Born charges from r²SCAN, both in our DFT code. A line's strength, averaged over directions, is 974.88 |p|² in km/mol of cells, with p in e/√amu. For the strongest, at 232 cm⁻¹ (A), that is 974.88 × 0.15207 = 148.2 km/mol, and the cell holds one formula unit.

| cm⁻¹ | µm | Symmetry | Strength (km/mol per formula unit) | Share of all (%) | Share along x, y, z (%) | Kinetic energy and motion |
| --- | --- | --- | --- | --- | --- | --- |
| 33.1 | 301.9 | A | 5.27 | 0.3 | 55 0 45 | Cu 59%, Cl 32% |
| 39.8 | 251.0 | A | 6.31 | 0.4 | 15 49 36 | Cu 66%, Cl 29% |
| 48.1 | 207.7 | A | 22.5 | 1.3 | 2 9 89 | Cu 67%, Cl 27% |
| 55.8 | 179.3 | A | 8.68 | 0.5 | 34 65 1 | Cl 47%, Cu 24%, Na 16% |
| 58.4 | 171.3 | A | 2.85 | 0.2 | 39 12 49 | Cl 61%, Cu 23% |
| 60.5 | 165.3 | A | 1.90 | 0.1 | 7 25 68 | Cu 50%, Cl 36% |
| 66.8 | 149.7 | A | 38.8 | 2.2 | 32 66 2 | Cu 34%, Cl 31%, Na 26% |
| 71.5 | 139.8 | A | 4.64 | 0.3 | 45 30 24 | Cu 66%, Cl 20% |
| 74.0 | 135.1 | A | 7.52 | 0.4 | 24 75 1 | Cl 46%, Cu 26%, Na 17% |
| 75.5 | 132.5 | A | 2.24 | 0.1 | 84 10 6 | Cu 43%, Cl 34% |
| 86.6 | 115.5 | A | 7.08 | 0.4 | 9 2 89 | Cu 50%, Cl 28%, Te 17% |
| 88.5 | 113.0 | A | 11.5 | 0.7 | 16 45 39 | Cl 42%, Cu 37% |
| 95.1 | 105.2 | A | 4.37 | 0.2 | 22 71 7 | Cu 54%, Cl 29%, Na 15% |
| 97.1 | 103.0 | A | 40.2 | 2.3 | 23 57 20 | Cl 37%, Cu 33%, Na 24% |
| 105.6 | 94.7 | A | 64.9 | 3.7 | 13 38 49 | Cl 58%, Cu 20%, Na 18% |
| 108.5 | 92.2 | A | 13.3 | 0.8 | 0 96 4 | Cl 63%, Cu 16% |
| 115.6 | 86.5 | A | 12.1 | 0.7 | 90 0 10 | Cl 48%, Na 29%, Cu 19% |
| 123.5 | 81.0 | A | 1.24 | 0.1 | 3 86 11 | Cl 52%, Cu 28% |
| 127.5 | 78.4 | A | 13.2 | 0.8 | 1 46 53 | Cl 68% |
| 134.0 | 74.6 | A | 58.3 | 3.3 | 6 94 0 | Cl 76% |
| 143.2 | 69.8 | A | 49.5 | 2.8 | 8 25 67 | Cl 72%, Cu 15% |
| 151.0 | 66.2 | A | 31.1 | 1.8 | 3 19 78 | Cl 69%, Cu 17% |
| 153.8 | 65.0 | A | 57.3 | 3.3 | 36 33 31 | Cl 59%, Na 29% |
| 159.3 | 62.8 | A | 44.3 | 2.5 | 7 88 6 | Na 55%, Cl 38% |
| 162.6 | 61.5 | A | 81.5 | 4.7 | 64 3 33 | Cl 48%, Na 31%, Cu 16% |
| 167.1 | 59.9 | A | 98.3 | 5.6 | 47 7 46 | Cl 62%, Cu 18% |
| 174.2 | 57.4 | A | 65.6 | 3.7 | 3 23 74 | Cl 45%, Na 43% |
| 183.4 | 54.5 | A | 91.3 | 5.2 | 78 0 22 | Cl 51%, Na 39% |
| 189.6 | 52.7 | A | 147 | 8.4 | 0 0 99 | Cl 67%, Na 18%; stretches Cu–Cl |
| 197.3 | 50.7 | A | 35.8 | 2.0 | 59 4 37 | Cl 40%, Cu 24%, Na 19% |
| 203.9 | 49.0 | A | 41.9 | 2.4 | 22 0 78 | Cl 63%, Cu 22%; stretches Cu–Cl |
| 217.6 | 46.0 | A | 17.6 | 1.0 | 90 3 7 | Cl 52%, Na 21%, Cu 19% |
| 223.0 | 44.8 | A | 69.2 | 4.0 | 17 78 5 | Cl 79% |
| 232.2 | 43.1 | A | 148 | 8.5 | 80 3 17 | Cl 66%, Cu 27%; stretches Cu–Cl |
| 236.1 | 42.4 | A | 36.8 | 2.1 | 11 33 56 | Cl 75%, Cu 15% |
| 243.5 | 41.1 | A | 3.76 | 0.2 | 10 66 24 | Cl 69%, Cu 26%; stretches Cu–Cl |
| 251.4 | 39.8 | A | 124 | 7.1 | 62 5 34 | Cl 84% |
| 256.0 | 39.1 | A | 77.0 | 4.4 | 1 7 92 | Cl 86%; stretches Cu–Cl |
| 262.2 | 38.1 | A | 85.5 | 4.9 | 52 37 11 | Cl 83%; stretches Cu–Cl |
| 275.9 | 36.2 | A | 16.6 | 0.9 | 26 13 61 | Cl 68%, Cu 31%; stretches Cu–Cl |
| 312.8 | 32.0 | A | 94.7 | 5.4 | 3 43 55 | Cl 74%, Cu 26%; stretches Cu–Cl |
| 319.5 | 31.3 | A | 7.63 | 0.4 | 12 60 28 | Cl 66%, Cu 34%; stretches Cu–Cl |

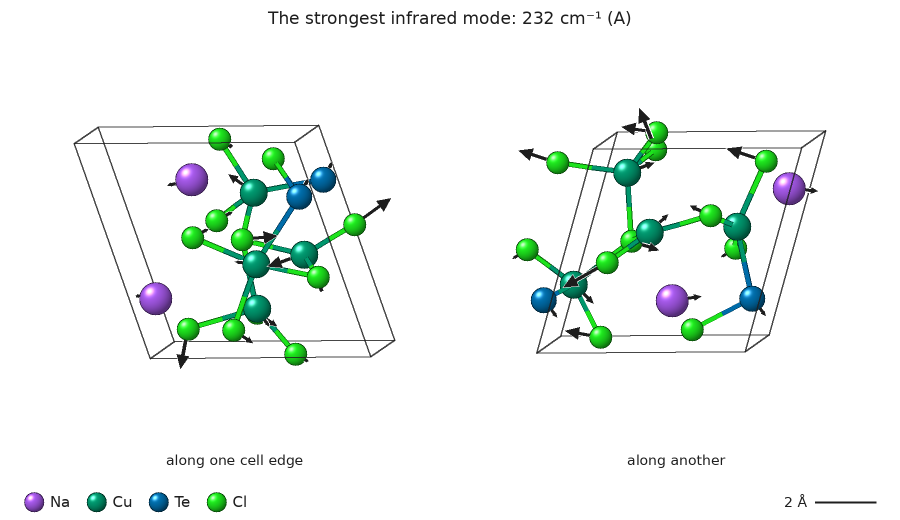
The strongest infrared mode of polymorph F1 of Na2Cu4TeCl8, at 232 cm⁻¹ (A). Its kinetic energy and motion: Cl 66%, Cu 27%; stretches Cu–Cl. The arrows give the atoms' displacements, much enlarged and seen along two edges of the cell. Those under 15% of the largest are left out.

### The spectrum

A line's oscillator tensor is S(αβ) = 4π(e²/4πε₀) p(α) p(β)/V, with e²/4πε₀ = 14.400 eV Å and V = 343.41 Å³, times 521.47² to put it in cm⁻². With ε∞, from the permittivity's run, in the last row:

| cm⁻¹ | S xx | yy | zz | yz | xz | xy |
| --- | --- | --- | --- | --- | --- | --- |
| 33.1 | 426 | 2 | 347 | 29 | 384 | 32 |
| 39.8 | 138 | 456 | 334 | 390 | -215 | -251 |
| 48.1 | 56 | 307 | 2944 | 950 | 405 | 131 |
| 55.8 | 435 | 828 | 13 | -103 | -75 | 600 |
| 58.4 | 162 | 51 | 206 | 102 | 182 | 91 |
| 60.5 | 21 | 69 | 189 | 114 | 62 | 38 |
| 66.8 | 1821 | 3745 | 140 | 725 | 506 | 2612 |
| 71.5 | 309 | 207 | 166 | 186 | -227 | -253 |
| 74.0 | 264 | 827 | 14 | 109 | 62 | 467 |
| 75.5 | 277 | 32 | 19 | -25 | 73 | -95 |
| 86.6 | 94 | 22 | 924 | 144 | -295 | -46 |
| 88.5 | 262 | 763 | 665 | 712 | 417 | 447 |
| 95.1 | 140 | 455 | 46 | -145 | -80 | 253 |
| 97.1 | 1384 | 3356 | 1175 | -1986 | -1276 | 2155 |
| 105.6 | 1245 | 3640 | 4648 | 4113 | 2405 | 2129 |
| 108.5 | 0 | 1876 | 86 | -401 | -3 | 16 |
| 115.6 | 1596 | 8 | 173 | -36 | -525 | 109 |
| 123.5 | 5 | 156 | 21 | -57 | 10 | -27 |
| 127.5 | 28 | 892 | 1019 | -953 | 169 | -158 |
| 134.0 | 554 | 8018 | 0 | 7 | 2 | 2108 |
| 143.2 | 581 | 1847 | 4847 | 2992 | -1678 | -1036 |
| 151.0 | 128 | 858 | 3578 | -1752 | 677 | -331 |
| 153.8 | 3019 | 2820 | 2584 | -2699 | -2793 | 2918 |
| 159.3 | 438 | 5712 | 365 | 1443 | 400 | 1582 |
| 162.6 | 7705 | 325 | 3945 | 1131 | -5513 | -1581 |
| 167.1 | 6847 | 954 | 6641 | -2517 | -6743 | 2556 |
| 174.2 | 322 | 2192 | 7128 | 3953 | -1514 | -840 |
| 183.4 | 10482 | 7 | 2929 | -139 | 5541 | -262 |
| 189.6 | 50 | 78 | 21411 | -1295 | -1034 | 63 |
| 197.3 | 3101 | 216 | 1942 | -647 | -2454 | 818 |
| 203.9 | 1362 | 3 | 4800 | 120 | -2557 | -64 |
| 217.6 | 2336 | 71 | 175 | -111 | 640 | -406 |
| 223.0 | 1753 | 7953 | 469 | 1932 | 907 | 3733 |
| 232.2 | 17474 | 710 | 3606 | -1600 | 7937 | -3521 |
| 236.1 | 568 | 1799 | 3040 | 2339 | 1314 | 1011 |
| 243.5 | 56 | 366 | 130 | 219 | 86 | 144 |
| 251.4 | 11203 | 842 | 6112 | -2269 | -8275 | 3071 |
| 256.0 | 88 | 795 | 10441 | 2882 | 958 | 264 |
| 262.2 | 6552 | 4679 | 1343 | -2507 | -2967 | 5537 |
| 275.9 | 643 | 313 | 1484 | -681 | -977 | 448 |
| 312.8 | 360 | 5969 | 7596 | -6734 | 1655 | -1467 |
| 319.5 | 134 | 674 | 313 | 459 | -205 | -301 |
| ε∞ | 4.057 | 3.919 | 4.714 | 0.242 | -0.067 | 0.141 |

Each line is a damped oscillator, which adds S/(ω₀² − ω² − iγω) to ε∞. A harmonic calculation gives no γ, so for drawing and tabulating the curves it is set to 3 cm⁻¹ plus 2% of ω₀, which is a setting and not a result. The peaks' heights rest on that, and their areas don't. With the complex index N = √ε, the reflectivity at normal incidence is |(N − 1)/(N + 1)|² and the absorption coefficient is 4πω Im N, with ω in cm⁻¹. Where a line is strong enough for its longitudinal frequency to lie well above it compared with the damping, the real part of the permittivity along its polarisation is negative over much of the range between the two, so light of that polarisation is strongly reflected there (a reststrahlen band), with a peak reflectivity that depends on the assumed damping. The permittivity has off-diagonal entries, which mix the polarisations, so these curves from its diagonal are approximate.

| cm⁻¹ | ε xx (real, imaginary) | ε yy (real, imaginary) | ε zz (real, imaginary) | Reflectivity along x, y, z (%) | Mean absorption (cm⁻¹) |
| --- | --- | --- | --- | --- | --- |
| 4 | 7.66, 0.01 | 8.17, 0.01 | 10.05, 0.02 | 22.0 23.2 27.1 | 0.125 |
| 8 | 7.69, 0.02 | 8.21, 0.03 | 10.11, 0.04 | 22.1 23.3 27.2 | 0.521 |
| 12 | 7.75, 0.04 | 8.27, 0.04 | 10.22, 0.07 | 22.2 23.4 27.4 | 1.26 |
| 16 | 7.86, 0.06 | 8.36, 0.06 | 10.38, 0.10 | 22.5 23.6 27.7 | 2.53 |
| 20 | 8.02, 0.10 | 8.49, 0.08 | 10.63, 0.16 | 22.8 23.9 28.2 | 4.75 |
| 24 | 8.29, 0.19 | 8.67, 0.12 | 11.03, 0.26 | 23.5 24.3 28.9 | 9.26 |
| 28 | 8.84, 0.48 | 8.94, 0.18 | 11.74, 0.56 | 24.7 24.9 30.1 | 22.5 |
| 32 | 9.41, 2.74 | 9.37, 0.32 | 12.63, 2.52 | 27.1 25.8 32.0 | 114 |
| 36 | 6.58, 1.26 | 10.14, 0.80 | 11.11, 1.69 | 19.8 27.4 29.3 | 93.9 |
| 40 | 7.02, 1.26 | 9.04, 3.28 | 11.76, 3.30 | 20.9 26.9 31.2 | 210 |
| 44 | 7.35, 0.47 | 8.90, 1.11 | 13.99, 3.46 | 21.3 25.0 34.3 | 135 |
| 48 | 7.92, 0.68 | 9.49, 2.26 | 9.36, 15.68 | 22.7 26.8 44.3 | 522 |
| 52 | 8.61, 0.82 | 10.15, 1.65 | 2.80, 3.47 | 24.3 27.7 17.8 | 285 |
| 56 | 8.29, 2.57 | 9.48, 4.47 | 5.91, 1.64 | 24.9 29.0 18.5 | 348 |
| 60 | 7.97, 1.59 | 9.94, 2.54 | 6.35, 1.85 | 23.3 27.8 19.9 | 262 |
| 64 | 9.85, 2.85 | 13.37, 5.60 | 6.99, 0.91 | 27.9 35.0 20.6 | 368 |
| 68 | 4.79, 5.36 | 2.51, 10.54 | 7.50, 0.95 | 25.2 39.2 21.9 | 942 |
| 72 | 5.19, 2.70 | 4.03, 4.24 | 7.87, 0.99 | 18.6 21.3 22.7 | 514 |
| 76 | 4.76, 1.91 | 3.58, 2.62 | 8.41, 0.64 | 15.9 15.2 23.8 | 380 |
| 80 | 5.62, 0.73 | 5.54, 1.20 | 9.33, 0.73 | 16.8 17.0 25.8 | 176 |
| 84 | 6.56, 0.70 | 7.29, 1.28 | 10.54, 1.78 | 19.4 21.6 28.4 | 227 |
| 88 | 6.91, 1.27 | 8.27, 2.87 | 8.71, 3.66 | 20.6 25.1 26.8 | 494 |
| 92 | 7.40, 1.18 | 9.07, 2.88 | 8.80, 1.82 | 21.8 26.6 25.2 | 383 |
| 96 | 7.61, 3.13 | 9.30, 7.78 | 10.01, 3.19 | 24.2 33.4 28.5 | 901 |
| 100 | 5.80, 1.88 | 4.97, 4.82 | 9.58, 2.84 | 18.5 23.8 27.4 | 765 |
| 104 | 6.88, 2.30 | 7.75, 6.87 | 11.05, 6.84 | 21.6 30.7 33.7 | 1115 |
| 108 | 5.47, 1.80 | 1.67, 7.48 | 3.51, 5.10 | 17.6 33.5 24.0 | 1479 |
| 112 | 6.64, 1.49 | 1.48, 2.65 | 5.31, 1.69 | 20.2 14.6 17.0 | 718 |
| 116 | 5.57, 2.89 | 3.63, 1.37 | 6.64, 1.17 | 19.8 11.5 19.9 | 572 |
| 120 | 5.31, 1.01 | 5.33, 1.28 | 7.67, 0.88 | 16.1 16.4 22.2 | 327 |
| 124 | 6.14, 0.59 | 6.87, 1.97 | 8.74, 1.19 | 18.2 21.2 24.7 | 360 |
| 128 | 6.81, 0.59 | 7.94, 3.65 | 8.62, 2.07 | 20.0 25.5 25.0 | 587 |
| 132 | 7.41, 0.93 | 9.15, 7.90 | 9.20, 1.26 | 21.6 33.5 25.7 | 879 |
| 136 | 7.33, 1.03 | 0.18, 7.89 | 10.72, 1.56 | 21.5 37.7 28.6 | 1362 |
| 140 | 8.12, 1.01 | 2.09, 3.51 | 12.56, 3.55 | 23.3 18.3 32.5 | 981 |
| 144 | 8.49, 1.51 | 2.55, 3.65 | 9.45, 6.76 | 24.4 18.6 32.1 | 1372 |
| 148 | 9.57, 1.69 | 3.99, 2.72 | 10.05, 4.84 | 26.6 16.2 30.2 | 1032 |
| 152 | 10.70, 3.76 | 4.92, 4.66 | 8.81, 7.20 | 30.0 23.3 32.2 | 1695 |
| 156 | 9.41, 4.52 | 3.59, 5.51 | 7.63, 5.00 | 29.0 25.4 27.2 | 1833 |
| 160 | 11.21, 6.96 | 0.44, 6.89 | 10.18, 5.49 | 34.0 34.7 31.2 | 2431 |
| 164 | 6.16, 10.46 | -0.19, 3.16 | 9.29, 8.17 | 36.9 26.1 34.0 | 2931 |
| 168 | 1.54, 8.60 | 0.68, 2.32 | 6.15, 9.07 | 36.5 15.7 34.3 | 3081 |
| 172 | 2.30, 3.77 | 1.54, 2.22 | 7.06, 7.73 | 19.3 12.0 31.9 | 2233 |
| 176 | 4.75, 3.03 | 0.57, 1.99 | 4.09, 7.37 | 18.5 14.4 30.7 | 2215 |
| 180 | 7.03, 5.14 | 1.13, 0.84 | 6.83, 5.30 | 26.8 3.4 26.8 | 1692 |
| 184 | 2.21, 9.07 | 1.80, 0.52 | 9.00, 8.07 | 36.5 2.9 33.7 | 2560 |
| 188 | 0.44, 3.77 | 2.30, 0.43 | 8.52, 15.45 | 24.5 4.6 44.1 | 2814 |
| 192 | 2.44, 2.31 | 2.66, 0.39 | -4.32, 12.60 | 12.3 6.0 54.3 | 3031 |
| 196 | 3.45, 3.12 | 2.99, 0.44 | -2.49, 6.02 | 16.8 7.4 45.2 | 2482 |
| 200 | 2.65, 2.58 | 3.21, 0.40 | -0.68, 4.42 | 13.7 8.2 33.0 | 2043 |
| 204 | 3.13, 2.13 | 3.57, 0.37 | -0.66, 4.89 | 12.5 9.6 34.0 | 2002 |
| 208 | 3.74, 1.43 | 4.00, 0.45 | -0.86, 2.48 | 11.9 11.3 31.7 | 1564 |
| 212 | 4.90, 1.45 | 4.53, 0.67 | 0.60, 1.40 | 15.4 13.3 10.1 | 1030 |
| 216 | 5.78, 2.41 | 5.24, 1.26 | 1.77, 1.14 | 19.3 16.2 5.5 | 1062 |
| 220 | 5.69, 2.91 | 5.75, 3.13 | 2.68, 1.15 | 20.1 20.7 7.9 | 1445 |
| 224 | 6.30, 3.48 | 2.45, 4.74 | 3.42, 1.36 | 22.4 23.3 10.8 | 2093 |
| 228 | 7.74, 5.46 | 1.64, 2.20 | 4.33, 1.87 | 28.2 11.7 14.7 | 2019 |
| 232 | 3.88, 10.63 | 2.31, 1.71 | 4.18, 3.40 | 38.2 9.2 18.7 | 3146 |
| 236 | -0.96, 5.87 | 2.21, 1.74 | 2.92, 3.34 | 37.5 9.2 17.3 | 3241 |
| 240 | 0.61, 2.95 | 2.19, 1.08 | 2.97, 2.12 | 19.7 6.1 12.2 | 2045 |
| 244 | 2.50, 2.57 | 2.59, 0.85 | 4.21, 2.00 | 13.6 6.7 14.7 | 1504 |
| 248 | 3.87, 4.18 | 3.02, 0.84 | 5.44, 3.31 | 21.0 8.2 20.5 | 1948 |
| 252 | 1.12, 6.35 | 3.21, 1.13 | 4.42, 5.92 | 31.4 9.5 26.6 | 3337 |
| 256 | -0.07, 3.72 | 3.32, 1.40 | 1.25, 6.79 | 27.2 10.6 32.4 | 3680 |
| 260 | 0.72, 3.65 | 3.24, 2.09 | -0.70, 3.82 | 22.6 12.6 31.9 | 3586 |
| 264 | -0.85, 3.31 | 1.76, 2.07 | -0.18, 2.08 | 32.2 10.8 22.5 | 3556 |
| 268 | -0.61, 1.56 | 1.72, 0.92 | 0.68, 1.19 | 29.4 4.3 7.8 | 2241 |
| 272 | 0.16, 0.96 | 2.13, 0.53 | 1.41, 1.00 | 13.5 4.1 4.2 | 1384 |
| 276 | 0.57, 0.79 | 2.36, 0.43 | 1.59, 1.10 | 5.8 4.8 5.0 | 1158 |
| 280 | 0.85, 0.51 | 2.53, 0.29 | 1.69, 0.69 | 1.8 5.4 3.2 | 725 |
| 284 | 1.19, 0.34 | 2.74, 0.22 | 2.07, 0.45 | 0.8 6.2 3.7 | 448 |
| 288 | 1.47, 0.26 | 2.92, 0.19 | 2.42, 0.36 | 1.2 6.9 5.0 | 335 |
| 292 | 1.70, 0.21 | 3.10, 0.20 | 2.74, 0.33 | 1.9 7.6 6.3 | 289 |
| 296 | 1.89, 0.18 | 3.29, 0.23 | 3.05, 0.36 | 2.6 8.4 7.5 | 285 |
| 300 | 2.05, 0.16 | 3.50, 0.32 | 3.38, 0.45 | 3.2 9.3 8.9 | 329 |
| 304 | 2.20, 0.15 | 3.77, 0.53 | 3.76, 0.70 | 3.8 10.5 10.7 | 466 |
| 308 | 2.33, 0.17 | 4.02, 1.08 | 4.11, 1.40 | 4.4 12.1 13.0 | 856 |
| 312 | 2.40, 0.23 | 3.39, 2.12 | 3.34, 2.68 | 4.7 13.0 15.0 | 1711 |
| 316 | 2.41, 0.20 | 2.15, 1.57 | 1.78, 1.91 | 4.8 8.3 9.9 | 1606 |
| 320 | 2.47, 0.15 | 2.09, 0.85 | 1.85, 0.94 | 5.0 5.0 4.6 | 904 |
| 324 | 2.54, 0.11 | 2.25, 0.45 | 2.15, 0.50 | 5.3 4.4 4.2 | 477 |
| 328 | 2.62, 0.08 | 2.45, 0.26 | 2.43, 0.31 | 5.6 5.0 4.9 | 282 |
| 332 | 2.69, 0.07 | 2.61, 0.17 | 2.63, 0.21 | 5.9 5.6 5.7 | 192 |
| 336 | 2.76, 0.06 | 2.73, 0.12 | 2.79, 0.16 | 6.2 6.1 6.4 | 144 |
| 340 | 2.82, 0.05 | 2.82, 0.09 | 2.92, 0.13 | 6.4 6.5 6.9 | 114 |
| 344 | 2.87, 0.05 | 2.90, 0.07 | 3.03, 0.10 | 6.6 6.8 7.3 | 94.9 |
| 348 | 2.92, 0.04 | 2.96, 0.06 | 3.12, 0.09 | 6.8 7.0 7.7 | 81.1 |
| 352 | 2.96, 0.04 | 3.01, 0.05 | 3.20, 0.08 | 7.0 7.2 8.0 | 70.9 |
| 356 | 3.00, 0.04 | 3.06, 0.04 | 3.28, 0.07 | 7.2 7.4 8.3 | 62.9 |
| 360 | 3.04, 0.03 | 3.10, 0.04 | 3.34, 0.06 | 7.4 7.6 8.6 | 56.6 |
| 364 | 3.08, 0.03 | 3.14, 0.03 | 3.40, 0.05 | 7.5 7.7 8.8 | 51.5 |
| 368 | 3.11, 0.03 | 3.17, 0.03 | 3.45, 0.05 | 7.6 7.9 9.0 | 47.2 |
| 372 | 3.14, 0.03 | 3.20, 0.03 | 3.50, 0.05 | 7.8 8.0 9.2 | 43.6 |

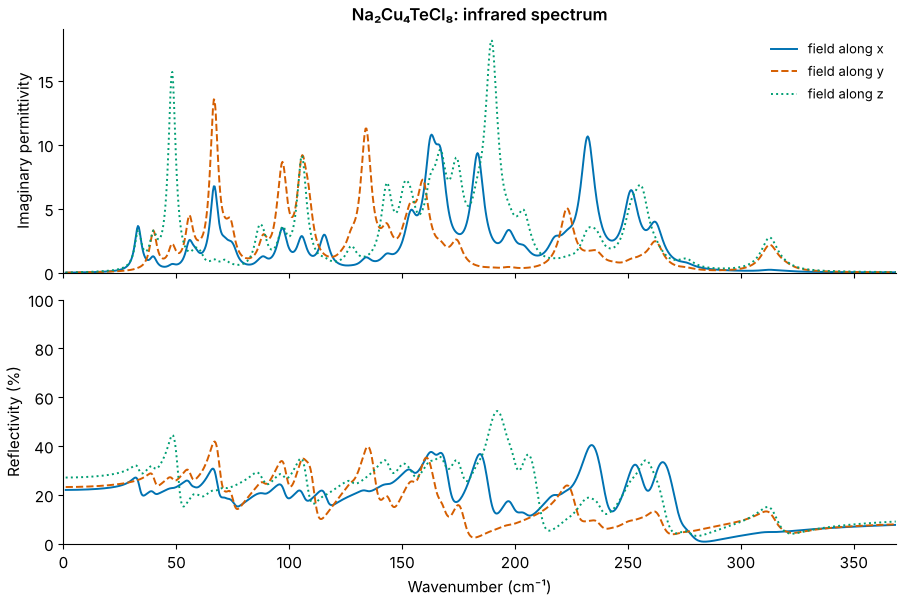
The imaginary permittivity (top) and the reflectivity at normal incidence (bottom) of polymorph F1 of Na2Cu4TeCl8, for light polarised along each Cartesian axis. Each line has an assumed width of 3 cm⁻¹ plus 2% of its frequency.

Without damping, the widest bands of negative permittivity are 262–272 cm⁻¹ along x; 160–165 cm⁻¹ along y; 204–211 cm⁻¹ along z.

### Error bars

The whole strength is 1751 ± 119 km/mol per formula unit. Worked out again, it changes by 118.5 with the Born charges raised by the program's estimate of their error.

The error bars are numerical, and rounded up. They leave out the functional's own error, which is usually the larger, and all effects of temperature.

### Limits

Widths are assumed. Overtones, combinations, free carriers and the shifts that a powder's grains cause are left out.

## Phonon polaritons: polymorph F1 of Na2Cu4TeCl8

The state of this polymorph that was run is F1-1.

The modes are from r²SCAN+rVV10, and the response to a field from r²SCAN, in our DFT code.

Light and a polar vibration of the same frequency mix into a phonon polariton. Its wave vector is k = 2πν√ε(ν), where ε(ν) is ε∞ plus each mode's S/(ν₀² − ν²). The strengths S follow from the Born charges and the modes, and are printed in the log of the infrared spectrum.

With ε∞ of 4.057, 3.919 and 4.714 along x, y and z, and without damping, these give the following. A dash marks a negative permittivity, at which no wave travels. Only the diagonal is used, which is approximate in a crystal of this low symmetry.

| cm⁻¹ | ε xx | ε yy | ε zz | k/2π along x, y, z's fields (cm⁻¹) |
| --- | --- | --- | --- | --- |
| 5.4 | 7.67 | 8.18 | 10.07 | 15 15 17 |
| 10.4 | 7.73 | 8.24 | 10.17 | 29 30 33 |
| 15.4 | 7.84 | 8.34 | 10.35 | 43 44 50 |
| 20.4 | 8.04 | 8.51 | 10.67 | 58 60 67 |
| 25.4 | 8.47 | 8.76 | 11.27 | 74 75 85 |
| 30.4 | 10.17 | 9.20 | 13.08 | 97 92 110 |
| 35.4 | 5.35 | 10.18 | 10.09 | 82 113 112 |
| 40.4 | 4.01 | -0.87 | 4.83 | 81 – 89 |
| 45.4 | 7.66 | 9.77 | 19.25 | 126 142 199 |
| 50.4 | 8.20 | 8.94 | -4.70 | 144 151 – |
| 55.4 | 18.77 | 29.15 | 5.80 | 240 299 133 |
| 60.4 | 9.56 | 16.10 | 21.67 | 187 242 281 |
| 65.4 | 16.88 | 27.63 | 7.80 | 269 344 183 |
| 70.4 | 5.75 | 2.38 | 8.64 | 169 109 207 |
| 75.4 | 23.54 | 2.57 | 9.56 | 366 121 233 |
| 80.4 | 5.62 | 5.62 | 9.58 | 191 191 249 |
| 85.4 | 7.39 | 8.53 | 14.82 | 232 249 329 |
| 90.4 | 6.62 | 7.17 | 6.72 | 233 242 234 |
| 95.4 | 8.76 | 10.47 | 11.92 | 282 309 329 |
| 100.4 | 5.36 | 4.09 | 9.96 | 233 203 317 |
| 105.4 | 34.68 | 90.02 | 114.21 | 621 1000 1126 |
| 110.4 | 6.13 | -3.04 | 3.35 | 273 – 202 |
| 115.4 | 42.56 | 3.29 | 10.33 | 753 209 371 |
| 120.4 | 5.06 | 5.65 | 7.80 | 271 286 336 |
| 125.4 | 6.39 | 8.51 | 10.17 | 317 366 400 |
| 130.4 | 7.40 | 11.50 | 8.11 | 355 442 371 |
| 135.4 | 6.12 | -16.84 | 10.72 | 335 – 443 |
| 140.4 | 8.59 | 2.79 | 15.95 | 411 235 561 |
| 145.4 | 8.33 | 0.97 | 4.44 | 420 143 306 |
| 150.4 | 12.50 | 10.48 | 29.17 | 532 487 812 |
| 155.4 | 5.17 | 0.57 | 2.81 | 353 117 260 |
| 160.4 | 17.51 | -14.49 | 13.33 | 671 – 586 |
| 165.4 | 9.74 | 0.82 | 15.95 | 516 150 661 |
| 170.4 | -1.86 | 1.37 | 5.60 | – 199 403 |
| 175.4 | 3.80 | -3.98 | -10.47 | 342 – – |
| 180.4 | 12.11 | 0.95 | 8.53 | 628 176 527 |
| 185.4 | -10.57 | 1.94 | 11.63 | – 259 632 |
| 190.4 | 0.95 | 2.26 | -70.37 | 186 286 – |
| 195.4 | 6.56 | 3.17 | -3.29 | 501 348 – |
| 200.4 | 1.74 | 3.16 | -0.20 | 264 356 – |
| 205.4 | 1.16 | 3.74 | -8.26 | 221 397 – |
| 210.4 | 4.48 | 4.41 | -0.46 | 445 442 – |
| 215.4 | 7.69 | 5.63 | 1.67 | 597 511 278 |
| 220.4 | 5.83 | 10.21 | 2.97 | 532 704 380 |
| 225.4 | 6.77 | -3.68 | 3.71 | 586 – 434 |
| 230.4 | 24.33 | 2.55 | 8.50 | 1136 368 672 |
| 235.4 | -6.12 | 7.00 | 10.33 | – 623 757 |
| 240.4 | 0.12 | 1.94 | 2.48 | 82 335 379 |
| 245.4 | 3.97 | 2.46 | 5.27 | 489 385 563 |
| 250.4 | 23.39 | 4.84 | 17.62 | 1211 551 1051 |
| 255.4 | -2.33 | 5.77 | 31.38 | – 614 1431 |
| 260.4 | 5.87 | 6.99 | -1.91 | 631 689 – |
| 265.4 | -3.62 | -0.24 | -0.80 | – – – |
| 270.4 | -0.43 | 1.77 | 1.13 | – 360 288 |
| 275.4 | 2.70 | 3.39 | 6.81 | 453 507 719 |
| 280.4 | 0.71 | 2.47 | 1.40 | 236 441 332 |
| 285.4 | 1.25 | 2.79 | 2.14 | 318 477 417 |
| 290.4 | 1.59 | 3.03 | 2.60 | 366 506 469 |
| 295.4 | 1.85 | 3.29 | 3.03 | 402 535 514 |
| 300.4 | 2.06 | 3.62 | 3.52 | 432 571 563 |
| 305.4 | 2.26 | 4.24 | 4.36 | 460 629 638 |
| 310.4 | 2.57 | 7.04 | 7.95 | 498 824 875 |
| 315.4 | 2.26 | -0.40 | -1.59 | 474 – – |
| 320.4 | 2.23 | 0.66 | 0.93 | 479 261 310 |
| 325.4 | 2.55 | 2.16 | 2.11 | 519 479 472 |
| 330.4 | 2.66 | 2.50 | 2.50 | 539 523 523 |
| 335.4 | 2.74 | 2.69 | 2.75 | 556 550 556 |
| 340.4 | 2.82 | 2.82 | 2.92 | 571 571 582 |
| 345.4 | 2.88 | 2.91 | 3.06 | 587 589 604 |
| 350.4 | 2.94 | 2.99 | 3.17 | 601 606 624 |
| 355.4 | 3.00 | 3.05 | 3.26 | 615 621 642 |
| 360.4 | 3.04 | 3.10 | 3.34 | 629 635 659 |
| 365.4 | 3.09 | 3.15 | 3.41 | 642 648 675 |
| 370.4 | 3.13 | 3.19 | 3.48 | 655 661 691 |
| 375.4 | 3.17 | 3.22 | 3.53 | 668 674 706 |
| 380.4 | 3.20 | 3.25 | 3.59 | 681 686 720 |
| 385.4 | 3.24 | 3.28 | 3.63 | 693 698 735 |
| 390.4 | 3.27 | 3.31 | 3.68 | 706 710 749 |
| 395.4 | 3.30 | 3.33 | 3.72 | 718 722 763 |
| 400.4 | 3.32 | 3.36 | 3.76 | 730 733 776 |

Where some of the whole tensor's principal values are negative and others positive the crystal is hyperbolic, and guides light on cones. These are the ranges over which the number of negative values stays the same, leaving out those narrower than 3 cm⁻¹:

| From (cm⁻¹) | To (cm⁻¹) | Signs |
| --- | --- | --- |
| 48 | 52 | one principal value negative |
| 67 | 71 | one principal value negative |
| 97 | 101 | one principal value negative |
| 109 | 113 | one principal value negative |
| 134 | 139 | one principal value negative |
| 143 | 147 | one principal value negative |
| 159 | 163 | one principal value negative |
| 167 | 174 | one principal value negative |
| 176 | 180 | one principal value negative |
| 183 | 189 | one principal value negative |
| 190 | 197 | one principal value negative |
| 198 | 201 | one principal value negative |
| 204 | 214 | one principal value negative |
| 223 | 228 | one principal value negative |
| 232 | 236 | one principal value negative |
| 238 | 243 | one principal value negative |
| 251 | 256 | one principal value negative |
| 257 | 262 | one principal value negative |
| 262 | 265 | two negative |
| 265 | 273 | one principal value negative |
| 276 | 282 | one principal value negative |
| 313 | 319 | one principal value negative |

A flat face binds a surface polariton near where ε rises through −1, and a small sphere resonates where it rises through −2. Taking each axis as if it were isotropic, and leaving out crossings that lie within 1 cm⁻¹ of a mode with strength along that axis:

| Axis | ε = −1 (cm⁻¹) | ε = −2 (cm⁻¹) |
| --- | --- | --- |
| x | 68, 164, 171, 188, 199, 239, 269 | 68, 164, 170, 188, 199, 238, 267 |
| y | 70, 99, 107, 111, 138, 145, 155, 164, 168, 177, 227, 237, 265, 315 | 69, 99, 107, 111, 138, 144, 155, 164, 176, 226, 264, 315 |
| z | 51, 145, 155, 169, 177, 196, 200, 210, 233, 238, 253, 261, 265, 277, 316 | 51, 144, 169, 176, 196, 200, 208, 233, 237, 253, 260, 264, 315 |

With a break of under 0.5 cm⁻¹ taken as none, the widest band in which ε is under −1 is 232.2–239.3 cm⁻¹ along x, 159.3–164.3 cm⁻¹ along y and 189.6–196.0 cm⁻¹ along z. Such a band can end within 1 cm⁻¹ of a mode, and so at a crossing that the table leaves out.

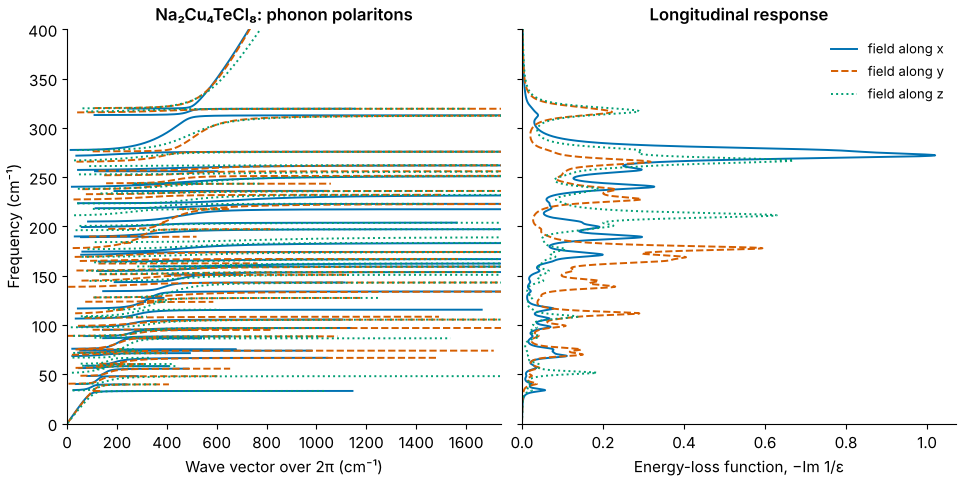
Left: the dispersion of light in polymorph F1 of Na2Cu4TeCl8, without damping, for a field along each Cartesian axis. No wave travels where a curve is missing. Right: the energy-loss function with the assumed widths, which peaks at the longitudinal frequencies.

The widest ranges over which it is hyperbolic without a break, on a grid with steps of 0.07 cm⁻¹, are 251–273, 167–180 and 232–245 cm⁻¹.

## Thermal expansion and heat capacity of polymorph F1

The phonons here are calculated in the learned interatomic potential that was used for the structure search.

A harmonic crystal doesn't expand. A real one does because its frequencies change with strain, so that straining it can lower the phonons' free energy at the cost of some elastic energy. Two routes are taken. The first expands to first order about the static structure, which gives every direction. The second finds the least of the free energy over several volumes, which also gives the bulk modulus against temperature, but it keeps the static shape of the cell at each volume. Neither includes the change of frequency that the phonons' own amplitudes bring.

Polymorph F1's values are those of ordering F1-1 (P1, 15 atoms) alone. It stands for 100% of the weight at 300 K, which is its own and that of any other orderings that weren't calculated and are assigned to it. It is periodic, so disorder among the sites isn't included.

### Polymorph F1

The ordering (P1, 15 atoms) was taken from DFT and relaxed again in the learned potential, since phonons need a structure at rest in the forces that are used. Its volume went from 22.709 to 23.232 Å³ per atom, a change of 2.3%, and the furthest that an atom moved within the cell was 0.605 Å. The conventional cell is then a = 6.900, b = 7.382 and c = 7.533 Å, with α = 104.9°, β = 106.0° and γ = 97.2°.

The force constants come from moving each of the 15 atoms of the primitive cell by ±0.02 Å along three axes, in a supercell of 240 atoms whose shortest repeat is 18.5 Å. On a mesh of 10×10×10 wave vectors, which avoids Γ, the frequencies reach 11.53 THz and average 4.29 THz. The lowest is 0.05 THz, so none on this mesh is imaginary.

The softest interpolated modes were calculated again in supercells that hold their wave vectors, which are given in the conventional cell's reciprocal axes.

| q | Atoms in the supercell | Lowest mode as interpolated (THz) | Calculated directly (THz) |
| --- | --- | --- | --- |
| (0, 1/8, 0) | 120 | 0.11i | 0.20 |

The mesh's modes are spread as follows, per atom of the crystal. Each mode is divided among the elements by their shares of its kinetic energy.

| Frequency (THz) | All | Na | Cl | Cu | Te |
| --- | --- | --- | --- | --- | --- |
| 0.00 to 0.38 | 0.0091 | 0.0005 | 0.0036 | 0.0034 | 0.0016 |
| 0.38 to 0.77 | 0.0656 | 0.0034 | 0.0243 | 0.0274 | 0.0104 |
| 0.77 to 1.15 | 0.2099 | 0.0093 | 0.0706 | 0.1044 | 0.0256 |
| 1.15 to 1.54 | 0.2697 | 0.0117 | 0.0904 | 0.1460 | 0.0216 |
| 1.54 to 1.92 | 0.2404 | 0.0102 | 0.0752 | 0.1364 | 0.0186 |
| 1.92 to 2.31 | 0.1772 | 0.0131 | 0.0599 | 0.0898 | 0.0144 |
| 2.31 to 2.69 | 0.1327 | 0.0255 | 0.0560 | 0.0410 | 0.0102 |
| 2.69 to 3.07 | 0.1231 | 0.0299 | 0.0690 | 0.0196 | 0.0046 |
| 3.07 to 3.46 | 0.1288 | 0.0286 | 0.0815 | 0.0145 | 0.0043 |
| 3.46 to 3.84 | 0.1424 | 0.0255 | 0.0976 | 0.0134 | 0.0059 |
| 3.84 to 4.23 | 0.0965 | 0.0224 | 0.0631 | 0.0050 | 0.0061 |
| 4.23 to 4.61 | 0.1296 | 0.0185 | 0.0839 | 0.0109 | 0.0163 |
| 4.61 to 5.00 | 0.1489 | 0.0446 | 0.0712 | 0.0158 | 0.0173 |
| 5.00 to 5.38 | 0.1409 | 0.0512 | 0.0649 | 0.0135 | 0.0114 |
| 5.38 to 5.76 | 0.1195 | 0.0478 | 0.0593 | 0.0080 | 0.0043 |
| 5.76 to 6.15 | 0.0677 | 0.0064 | 0.0443 | 0.0152 | 0.0019 |
| 6.15 to 6.53 | 0.1544 | 0.0342 | 0.0914 | 0.0276 | 0.0013 |
| 6.53 to 6.92 | 0.1103 | 0.0084 | 0.0796 | 0.0211 | 0.0011 |
| 6.92 to 7.30 | 0.0659 | 0.0021 | 0.0590 | 0.0046 | 0.0002 |
| 7.30 to 7.69 | 0.0675 | 0.0034 | 0.0590 | 0.0049 | 0.0002 |
| 7.69 to 8.07 | 0.0657 | 0.0006 | 0.0446 | 0.0198 | 0.0007 |
| 8.07 to 8.45 | 0.0676 | 0.0005 | 0.0488 | 0.0180 | 0.0003 |
| 8.45 to 8.84 | 0.1191 | 0.0016 | 0.1027 | 0.0065 | 0.0082 |
| 8.84 to 9.22 | 0.0143 | 0.0002 | 0.0120 | 0.0004 | 0.0017 |
| 9.22 to 9.61 | 0.0091 | 0.0000 | 0.0074 | 0.0000 | 0.0016 |
| 9.61 to 9.99 | 0.0576 | 0.0003 | 0.0466 | 0.0004 | 0.0103 |
| 11.14 to 11.53 | 0.0667 | 0.0001 | 0.0342 | 0.0323 | 0.0000 |

#### Heat capacity and entropy

With x = hν/kT, a mode adds k·x²eˣ/(eˣ − 1)² to the heat capacity, k[x/(eˣ − 1) − ln(1 − e⁻ˣ)] to the entropy, and hν/2 + kT ln(1 − e⁻ˣ) to the free energy. These are averaged over the mesh, and given per atom. The mean square frequency is 25.71 THz², which corresponds to a Debye temperature of (h/k)·√(5⟨ν²⟩/3) = 314 K.

| T (K) | Free energy (meV) | Energy (meV) | Entropy (k) | Cv (k) | Cv (J/(g K)) |
| --- | --- | --- | --- | --- | --- |
| 0 | 26.59 | 26.59 | 0.0000 | 0.0000 | 0.0000 |
| 30 | 26.20 | 27.36 | 0.4495 | 0.7538 | 0.1322 |
| 40 | 25.70 | 28.13 | 0.7046 | 1.0267 | 0.1800 |
| 50 | 24.98 | 29.12 | 0.9602 | 1.2684 | 0.2224 |
| 75 | 22.25 | 32.41 | 1.5721 | 1.7559 | 0.3078 |
| 100 | 18.25 | 36.58 | 2.1271 | 2.0973 | 0.3677 |
| 125 | 13.13 | 41.37 | 2.6217 | 2.3301 | 0.4085 |
| 150 | 7.00 | 46.57 | 3.0616 | 2.4899 | 0.4365 |
| 200 | −7.86 | 57.76 | 3.8072 | 2.6820 | 0.4702 |
| 250 | −25.62 | 69.56 | 4.4179 | 2.7856 | 0.4884 |
| 300 | −45.79 | 81.70 | 4.9316 | 2.8466 | 0.4991 |
| 350 | −68.01 | 94.05 | 5.3735 | 2.8851 | 0.5058 |
| 400 | −92.02 | 106.54 | 5.7606 | 2.9109 | 0.5103 |
| 450 | −117.59 | 119.13 | 6.1045 | 2.9290 | 0.5135 |
| 500 | −144.57 | 131.78 | 6.4138 | 2.9421 | 0.5158 |
| 600 | −202.23 | 157.21 | 6.9519 | 2.9594 | 0.5188 |
| 700 | −264.16 | 182.76 | 7.4090 | 2.9699 | 0.5207 |
| 800 | −329.75 | 208.39 | 7.8060 | 2.9768 | 0.5219 |
| 900 | −398.56 | 234.06 | 8.1569 | 2.9816 | 0.5227 |
| 1000 | −470.23 | 259.77 | 8.4713 | 2.9850 | 0.5233 |

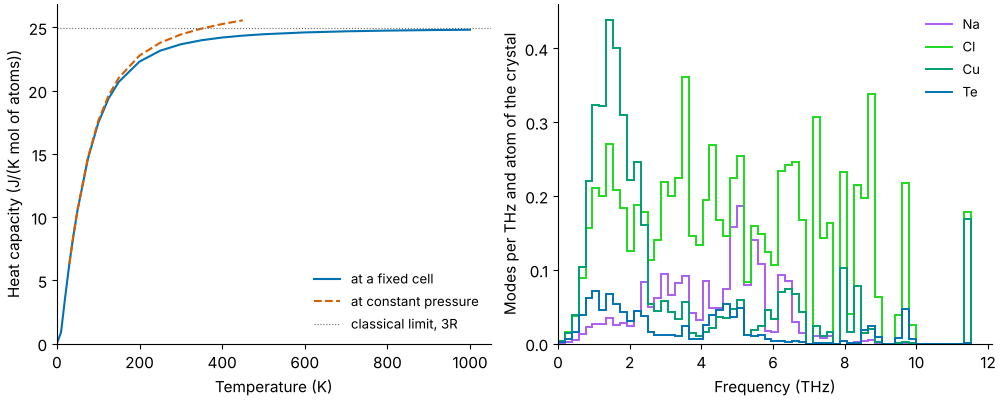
The lattice's heat capacity in F1 (left), and the density of the phonons from which it comes, divided among the elements by their shares of each mode's kinetic energy (right). The curve at constant pressure ends before the strain from warming passes 1.7% in the mean or 3% in one direction.

#### Stiffness

The cell was strained by ±0.6% in each of the six Voigt directions, with shears as engineering strains, and its atoms were relaxed each time. x, y and z are the Cartesian axes in which the conventional cell's unit vectors are a = (1.000, 0.000, −0.001), b = (−0.125, 0.992, 0.001), c = (−0.275, −0.294, 0.916). Stresses are in GPa, and positive in tension.

| Strain | xx | yy | zz | yz | xz | xy | Energy (meV/atom) | Largest shift (Å) |
| --- | --- | --- | --- | --- | --- | --- | --- | --- |
| +xx | 0.162 | 0.086 | 0.079 | −0.004 | −0.015 | 0.009 | 0.071 | 0.017 |
| −xx | −0.167 | −0.091 | −0.083 | 0.004 | 0.014 | −0.011 | 0.072 | 0.017 |
| +yy | 0.086 | 0.168 | 0.066 | 0.006 | −0.020 | −0.014 | 0.074 | 0.012 |
| −yy | −0.091 | −0.179 | −0.069 | −0.009 | 0.021 | 0.014 | 0.077 | 0.011 |
| +zz | 0.078 | 0.066 | 0.170 | −0.009 | −0.020 | −0.001 | 0.075 | 0.018 |
| −zz | −0.084 | −0.069 | −0.182 | 0.010 | 0.021 | 0.001 | 0.078 | 0.019 |
| +yz | −0.004 | 0.007 | −0.010 | 0.034 | 0.002 | −0.013 | 0.015 | 0.013 |
| −yz | 0.003 | −0.008 | 0.008 | −0.034 | −0.002 | 0.013 | 0.015 | 0.013 |
| +xz | −0.015 | −0.021 | −0.022 | 0.002 | 0.037 | 0.000 | 0.016 | 0.015 |
| −xz | 0.015 | 0.020 | 0.020 | −0.002 | −0.038 | 0.000 | 0.017 | 0.014 |
| +xy | 0.009 | −0.014 | −0.001 | −0.014 | 0.000 | 0.037 | 0.016 | 0.010 |
| −xy | −0.011 | 0.014 | 0.001 | 0.013 | 0.000 | −0.038 | 0.017 | 0.010 |

Each column of the stiffness is the difference between two such stresses over 0.012. So C₁₁ = (0.162 − (−0.167))/0.012 = 27.4 GPa. Making the matrix symmetric and giving it the relaxed structure's symmetry changes no entry by more than 0.1 GPa.

| C (GPa) | xx | yy | zz | yz | xz | xy |
| --- | --- | --- | --- | --- | --- | --- |
| xx | 27.4 | 14.7 | 13.5 | −0.6 | −2.4 | 1.7 |
| yy | 14.7 | 29.0 | 11.2 | 1.2 | −3.4 | −2.3 |
| zz | 13.5 | 11.2 | 29.3 | −1.5 | −3.5 | −0.2 |
| yz | −0.6 | 1.2 | −1.5 | 5.7 | 0.4 | −2.2 |
| xz | −2.4 | −3.4 | −3.5 | 0.4 | 6.3 | 0.0 |
| xy | 1.7 | −2.3 | −0.2 | −2.2 | 0.0 | 6.3 |

Its least eigenvalue is 3.5 GPa, so it resists every strain. Its inverse is the compliance S, and one over the sum of S's upper left nine entries is the static bulk modulus under even pressure, 16.7 GPa.

#### Grüneisen parameters

The force constants were calculated again in each of the twelve strained cells. A mode with eigenvector e and angular frequency ω then has γᵢ = −⟨e|∂D/∂εᵢ|e⟩/(2ω²) = −∂ln ω/∂εᵢ, where D is the dynamical matrix, and its volume parameter is the mean of γ along x, y and z. The optical modes at Γ are these. Modes within 0.005 THz share their mean. No separate long-range electric term is added to the phonons, so the splitting of longitudinal from transverse optical modes is missing at Γ and rough near it.

| Mode | THz | Mostly | γ xx | γ yy | γ zz | γ volume |
| --- | --- | --- | --- | --- | --- | --- |
| 4 | 0.90 | Cu 55% | 2.55 | −0.62 | 2.09 | 1.34 |
| 5 | 1.13 | Cu 71% | 0.86 | 0.54 | −2.59 | −0.40 |
| 6 | 1.38 | Cu 60% | 1.43 | 0.74 | 0.89 | 1.02 |
| 7 | 1.44 | Cu 50% | 2.18 | 1.49 | 0.89 | 1.52 |
| 8 | 1.53 | Cu 64% | 0.03 | 0.31 | −0.03 | 0.11 |
| 9 | 1.62 | Cu 70% | −0.38 | 0.71 | 0.17 | 0.16 |
| 10 | 1.64 | Cl 53% | 0.92 | 0.94 | 1.83 | 1.23 |
| 11 | 1.70 | Cu 65% | −0.13 | 0.82 | 0.06 | 0.25 |
| 12 | 1.81 | Cl 49% | −0.46 | 0.05 | 2.30 | 0.63 |
| 13 | 2.00 | Cu 70% | 0.16 | −0.12 | 0.48 | 0.17 |
| 14 | 2.10 | Cu 51% | 0.13 | −0.08 | 0.69 | 0.25 |
| 15 | 2.21 | Cu 45% | 0.94 | 0.82 | 0.55 | 0.77 |
| 16 | 2.45 | Cu 39% | 1.10 | 1.19 | 0.93 | 1.07 |
| 17 | 2.62 | Cl 49% | 1.33 | 1.18 | 0.37 | 0.96 |
| 18 | 2.97 | Cl 77% | 1.83 | 2.35 | 1.61 | 1.93 |
| 19 | 3.03 | Cl 43% | 0.95 | 1.55 | 1.97 | 1.49 |
| 20 | 3.32 | Cl 66% | 2.27 | 1.48 | 1.70 | 1.82 |
| 21 | 3.45 | Cl 72% | 1.28 | 1.31 | 1.87 | 1.48 |
| 22 | 3.52 | Cl 64% | 1.38 | 1.85 | 1.62 | 1.62 |
| 23 | 3.80 | Cl 73% | 0.30 | 0.51 | 0.89 | 0.57 |
| 24 | 4.29 | Cl 71% | 1.40 | 0.26 | 2.41 | 1.36 |
| 25 | 4.35 | Cl 64% | 1.28 | 1.52 | 1.61 | 1.47 |
| 26 | 4.62 | Cl 59% | 1.07 | 1.75 | 1.45 | 1.42 |
| 27 | 4.70 | Na 42% | 1.71 | 2.25 | 0.84 | 1.60 |
| 28 | 4.74 | Cl 61% | 1.17 | 2.15 | 1.15 | 1.49 |
| 29 | 4.96 | Cl 51% | 0.91 | 1.25 | 1.39 | 1.18 |
| 30 | 5.05 | Na 48% | 1.56 | 0.81 | 1.87 | 1.42 |
| 31 | 5.21 | Cl 48% | 1.60 | 1.96 | 1.76 | 1.77 |
| 32 | 5.54 | Na 53% | 1.47 | 2.01 | 2.54 | 2.01 |
| 33 | 5.82 | Cl 69% | 1.18 | 0.56 | 0.90 | 0.88 |
| 34 | 6.14 | Cl 56% | 1.15 | 0.95 | 1.14 | 1.08 |
| 35 | 6.38 | Cl 72% | 1.32 | 0.83 | 0.36 | 0.84 |
| 36 | 6.40 | Cl 46% | 1.99 | 1.21 | 1.18 | 1.46 |
| 37 | 6.83 | Cl 78% | 0.85 | 1.16 | 0.63 | 0.88 |
| 38 | 7.17 | Cl 90% | 0.64 | 0.82 | 0.52 | 0.66 |
| 39 | 7.49 | Cl 91% | 0.68 | 0.83 | 0.33 | 0.61 |
| 40 | 7.99 | Cl 68% | 0.89 | 0.85 | 0.46 | 0.73 |
| 41 | 8.26 | Cl 72% | 0.27 | 0.70 | 0.34 | 0.44 |
| 42 | 8.58 | Cl 82% | 0.09 | 0.01 | −0.24 | −0.05 |
| 43 | 8.75 | Cl 91% | 0.41 | 0.37 | −0.06 | 0.24 |
| 44 | 9.56 | Cl 82% | −0.31 | −0.03 | −0.04 | −0.13 |
| 45 | 11.44 | Cl 51% | 0.37 | 0.33 | −0.34 | 0.12 |

Over the whole mesh, with the branches numbered by frequency at each wave vector:

| Branch | Range (THz) | Mean γ | Its standard deviation | Heat capacity at 300 K (k) | Mostly |
| --- | --- | --- | --- | --- | --- |
| 1 | 0.05 to 0.91 | 1.81 | 2.09 | 0.995 | Cu 41% |
| 2 | 0.14 to 1.03 | 1.46 | 0.56 | 0.999 | Cu 47% |
| 3 | 0.29 to 1.09 | 1.38 | 0.57 | 0.998 | Cu 48% |
| 4 | 0.89 to 1.18 | 1.34 | 0.50 | 0.998 | Cu 52% |
| 5 | 1.07 to 1.29 | 1.06 | 0.60 | 0.997 | Cu 56% |
| 6 | 1.19 to 1.39 | 1.08 | 0.40 | 0.996 | Cu 54% |
| 7 | 1.31 to 1.46 | 1.10 | 0.42 | 0.996 | Cu 53% |
| 8 | 1.36 to 1.56 | 0.90 | 0.33 | 0.995 | Cu 54% |
| 9 | 1.45 to 1.62 | 0.86 | 0.36 | 0.995 | Cu 55% |
| 10 | 1.55 to 1.74 | 0.57 | 0.31 | 0.994 | Cu 60% |
| 11 | 1.68 to 1.86 | 0.54 | 0.30 | 0.993 | Cu 59% |
| 12 | 1.77 to 1.96 | 0.63 | 0.32 | 0.993 | Cu 52% |
| 13 | 1.92 to 2.13 | 0.35 | 0.26 | 0.991 | Cu 57% |
| 14 | 2.06 to 2.26 | 0.72 | 0.22 | 0.990 | Cu 47% |
| 15 | 2.21 to 2.38 | 0.73 | 0.18 | 0.989 | Cu 44% |
| 16 | 2.38 to 2.57 | 1.08 | 0.21 | 0.987 | Cl 39% |
| 17 | 2.55 to 2.84 | 0.89 | 0.18 | 0.985 | Cl 52% |
| 18 | 2.75 to 3.06 | 1.37 | 0.33 | 0.982 | Cl 56% |
| 19 | 2.97 to 3.20 | 1.23 | 0.18 | 0.980 | Cl 62% |
| 20 | 3.13 to 3.38 | 1.70 | 0.27 | 0.977 | Cl 61% |
| 21 | 3.34 to 3.61 | 1.67 | 0.27 | 0.975 | Cl 67% |
| 22 | 3.51 to 3.79 | 1.36 | 0.30 | 0.973 | Cl 69% |
| 23 | 3.71 to 4.05 | 1.26 | 0.29 | 0.969 | Cl 72% |
| 24 | 4.01 to 4.30 | 1.24 | 0.26 | 0.964 | Cl 61% |
| 25 | 4.23 to 4.43 | 1.39 | 0.14 | 0.961 | Cl 72% |
| 26 | 4.39 to 4.65 | 1.36 | 0.18 | 0.957 | Cl 55% |
| 27 | 4.70 to 4.87 | 1.24 | 0.25 | 0.953 | Cl 49% |
| 28 | 4.75 to 5.01 | 1.53 | 0.27 | 0.950 | Cl 47% |
| 29 | 4.93 to 5.12 | 1.30 | 0.20 | 0.947 | Cl 51% |
| 30 | 5.04 to 5.31 | 1.48 | 0.19 | 0.945 | Na 44% |
| 31 | 5.21 to 5.59 | 1.78 | 0.13 | 0.939 | Cl 50% |
| 32 | 5.52 to 5.80 | 1.74 | 0.24 | 0.935 | Cl 50% |
| 33 | 5.75 to 6.15 | 0.94 | 0.16 | 0.928 | Cl 66% |
| 34 | 6.12 to 6.36 | 1.16 | 0.23 | 0.921 | Cl 59% |
| 35 | 6.29 to 6.46 | 1.07 | 0.25 | 0.918 | Cl 58% |
| 36 | 6.40 to 6.77 | 1.02 | 0.11 | 0.913 | Cl 67% |
| 37 | 6.60 to 6.90 | 0.85 | 0.09 | 0.908 | Cl 74% |
| 38 | 7.13 to 7.31 | 0.66 | 0.02 | 0.896 | Cl 90% |
| 39 | 7.40 to 7.60 | 0.61 | 0.04 | 0.888 | Cl 87% |
| 40 | 7.95 to 8.08 | 0.72 | 0.03 | 0.874 | Cl 68% |
| 41 | 8.24 to 8.39 | 0.42 | 0.03 | 0.865 | Cl 72% |
| 42 | 8.51 to 8.72 | 0.08 | 0.08 | 0.856 | Cl 85% |
| 43 | 8.65 to 8.92 | 0.10 | 0.08 | 0.851 | Cl 87% |
| 44 | 9.56 to 9.91 | −0.11 | 0.02 | 0.822 | Cl 81% |
| 45 | 11.44 to 11.53 | 0.12 | 0.00 | 0.761 | Cl 51% |

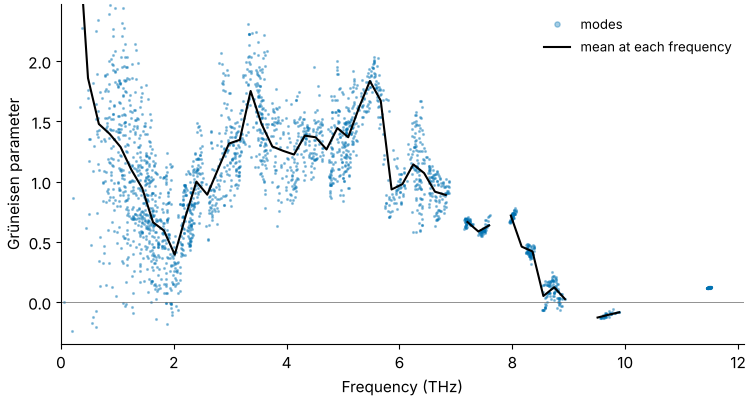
The volume Grüneisen parameters of 2,500 modes of F1 picked at random from the mesh, of which 17 lie outside the plot. A positive one softens as the crystal swells. Modes with a negative one hold 3.1% of the heat capacity at 300 K.

#### Expansion to first order

Warming at a fixed cell builds up a thermal pressure, positive in compression, whose slope with temperature is Σ c·γᵢ/V over the modes, where c is a mode's heat capacity. Letting the cell yield turns that into α = S·Σ c·γ/V. At 300 K, Cv = 2.8466 k per atom and V = 23.232 Å³ per atom, so Cv/V = 1.6917 MPa/K.

| Direction | γ, weighted by heat capacity | Thermal pressure's slope (MPa/K) | α (10⁻⁶/K) |
| --- | --- | --- | --- |
| xx | 0.965 | 1.633 | 16.29 |
| yy | 1.102 | 1.864 | 46.32 |
| zz | 1.032 | 1.745 | 40.17 |
| yz | 0.051 | 0.086 | 29.93 |
| xz | −0.065 | −0.111 | 34.40 |
| xy | 0.048 | 0.081 | 37.63 |

The first three add up to a volume coefficient of 102.8×10⁻⁶/K, and the shears are engineering strains. The tensor's principal values are 4.3, 28.0, 70.5×10⁻⁶/K. Zero-point motion alone swells the static cell by 0.91% in volume. The heat capacity at constant pressure adds T·V·α·C·α, which is 0.0933 k per atom at 300 K.

| T (K) | γ = αBV/Cv | α along a (10⁻⁶/K) | along b | along c | α volume | Volume over the static one (%) | Cp (J/(K mol of atoms)) |
| --- | --- | --- | --- | --- | --- | --- | --- |
| 30 | 1.149 | −0.51 | 13.64 | 4.54 | 30.87 | 0.949 | 6.277 |
| 40 | 1.129 | 0.51 | 17.59 | 7.61 | 41.32 | 0.985 | 8.557 |
| 50 | 1.125 | 2.12 | 21.13 | 10.52 | 50.88 | 1.031 | 10.582 |
| 75 | 1.111 | 6.43 | 28.08 | 16.17 | 69.56 | 1.183 | 14.692 |
| 100 | 1.088 | 9.68 | 32.58 | 19.60 | 81.36 | 1.373 | 17.603 |
| 125 | 1.067 | 11.84 | 35.44 | 21.63 | 88.67 | 1.586 | 19.616 |
| 150 | 1.052 | 13.27 | 37.30 | 22.87 | 93.33 | 1.814 | 21.023 |
| 200 | 1.031 | 14.91 | 39.44 | 24.21 | 98.58 | 2.296 | 22.776 |
| 250 | 1.020 | 15.76 | 40.55 | 24.87 | 101.25 | 2.796 | 23.788 |
| 300 | 1.013 | 16.25 | 41.19 | 25.23 | 102.78 | 3.306 | 24.444 |
| 350 | 1.008 | 16.55 | 41.59 | 25.45 | 103.72 | 3.823 | 24.910 |
| 400 | 1.006 | 16.76 | 41.85 | 25.59 | 104.34 | 4.343 | 25.269 |
| 450 | 1.003 | 16.90 | 42.04 | 25.69 | 104.78 | 4.866 | 25.562 |

Under 30 K the mesh is too coarse for the few modes that count. By 500 K the strain from warming has passed 1.7% in the mean or 3% in one direction, and a theory of first order gives no value.

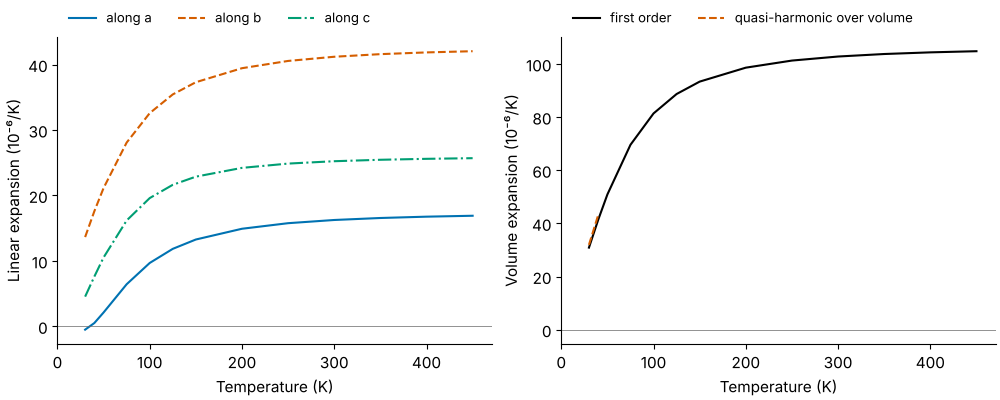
The coefficients of thermal expansion of F1, along the conventional cell's axes to first order (left) and of its volume (right). The first-order curves end before the strain from warming passes 1.7% in the mean or 3% in one direction. The quasi-harmonic curve ends where its least free energy leaves the volumes in the fit, or at 1,000 K.

#### The quasi-harmonic approximation over volume

At each of these volumes the cell's shape and the atoms were relaxed in the static potential, and the phonons were calculated again. Energies are in meV per atom, the static one being measured from the static minimum.

| Change (%) | Volume (Å³/atom) | Static energy | Static pressure (GPa) | Lowest mode (THz) | Mean (THz) | Phonons' free energy at 0 K | 300 K | 600 K | 900 K | In the fit |
| --- | --- | --- | --- | --- | --- | --- | --- | --- | --- | --- |
| −3.5 | 22.419 | 1.64 | 0.677 | 0.10 | 4.417 | 27.40 | −43.05 | −196.91 | −390.63 | yes |
| −2.0 | 22.767 | 0.51 | 0.363 | 0.09 | 4.359 | 27.04 | −44.21 | −199.15 | −393.96 | yes |
| −1.0 | 22.999 | 0.12 | 0.174 | 0.08 | 4.322 | 26.81 | −45.00 | −200.69 | −396.27 | yes |
| 0.0 | 23.232 | 0.00 | 0.000 | 0.05 | 4.286 | 26.59 | −45.78 | −202.20 | −398.51 | yes |
| 1.0 | 23.464 | 0.12 | −0.161 | 0.03 | 4.251 | 26.37 | −46.55 | −203.70 | −400.75 | yes |
| 2.0 | 23.696 | 0.46 | −0.309 | 0.07i | 4.217 | 26.16 | −47.33 | −205.21 | −402.98 | no |
| 3.5 | 24.045 | 1.35 | −0.508 | 0.13i | 4.170 | 25.87 | −48.47 | −207.44 | −406.30 | no |
| 5.0 | 24.393 | 2.66 | −0.686 | 0.14i | 4.134 | 25.64 | −49.15 | −208.74 | −408.25 | no |
| 7.0 | 24.858 | 4.95 | −0.890 | 0.18i | 4.073 | 25.26 | −50.90 | −212.17 | −413.35 | no |
| 9.5 | 25.439 | 8.58 | −1.102 | 0.19i | 4.014 | 24.90 | −52.35 | −215.00 | −417.56 | no |

Modes that are imaginary or under 0.1 THz are left out of the sums, and take their entropy with them. So the fit uses the longest run of volumes round the static one in which a real lowest mode keeps a third of its frequency, the share that is left out changes by under 0.05%, the cell relaxed, and the results lie on smooth curves.

The static energy is fitted by a third-order Birch–Murnaghan curve, which gives the calculated pressures within 0.01 GPa, and the phonons' free energy by a parabola, which misses it at 300 K by at most 0.011 meV per atom. Their sum F is least at the equilibrium volume. There B = V·∂²F/∂V², α = (∂s/∂V)/B with s the entropy, and Cp = Cv + T·V·B·α².

| T (K) | Volume (Å³/atom) | B (GPa) | α volume (10⁻⁶/K) | The same to first order | Cp (J/(K mol of atoms)) |
| --- | --- | --- | --- | --- | --- |
| 0 | 23.4436 | 16.1 | 0.0 | 0.0 | 0.000 |

By 50 K the least free energy has left the volumes in the fit, and no value is given.

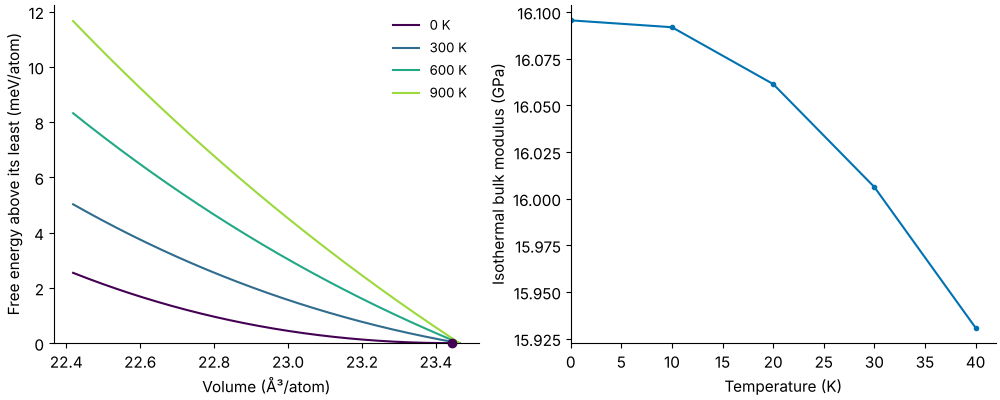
The fitted quasi-harmonic free energy of F1 against volume, each curve measured from its own lowest value, with a dot on each minimum that lies inside the range (left). The bulk modulus is the curvature at the minimum (right).

#### Error bars

The first-order calculation was repeated with a supercell of 105 atoms, a mesh of 8×8×8 and strains of ±1.0%. Its lowest mode is 0.36i THz. At 300 K the two runs give the following.

| Run | α along a (10⁻⁶/K) | along b | along c | α volume | γ = αBV/Cv | Static B (GPa) | Cp (J/(K mol of atoms)) | Entropy (J/(K mol of atoms)) |
| --- | --- | --- | --- | --- | --- | --- | --- | --- |
| Main | 16.25 | 41.19 | 25.23 | 102.78 | 1.01 | 16.67 | 24.44 | 41.00 |
| Repeated | 18.20 | 47.22 | 24.63 | 107.16 | 1.06 | 16.71 | 24.50 | 41.01 |

| Value | Source | Arithmetic | Change |
| --- | --- | --- | --- |
| Volume expansion, first order (10⁻⁶/K) | supercell, mesh and strain | 107.16 − 102.78 | 4.38 |
| Grüneisen parameter, αBV/Cv | supercell, mesh and strain | 1.06 − 1.01 | 0.05 |
| Cp (J/(K mol of atoms)) | supercell, mesh and strain | 24.50 − 24.44 | 0.06 |
| Cp (J/(K mol of atoms)) | the expansion's bar | 2 × 4.38/102.78 × 0.78, which is Cp − Cv | 0.07 |
| Vibrational entropy (J/(K mol of atoms)) | supercell, mesh and strain | 41.01 − 41.00 | 0.01 |
| Static bulk modulus (GPa) | supercell, mesh and strain | 16.71 − 16.67 | 0.04 |

A value's bar is the root of the sum of the squares of its changes, and at least one in the last place that is printed.

### The polymorph's values

| At 300 K | Value | Error bar | The bar covers |
| --- | --- | --- | --- |
| Volume expansion, first order (10⁻⁶/K) | 102.8 | ±4.4 | supercell, mesh and strain |
| Grüneisen parameter, αBV/Cv | 1.01 | ±0.05 | supercell, mesh and strain |
| Cp (J/(K mol of atoms)) | 24.44 | ±0.09 | supercell, mesh and strain; the expansion's bar |
| Vibrational entropy (J/(K mol of atoms)) | 41.00 | ±0.01 | supercell, mesh and strain |
| Static bulk modulus (GPa) | 16.7 | ±0.1 | supercell, mesh and strain |
| Cp (J/(g K)) | 0.515 | ±0.002 | supercell, mesh and strain; the expansion's bar |
| Debye temperature of the hot limit, from the mean square frequency (K) | 314 | not calculated | nothing |

The linear expansion of F1 at 300 K, to first order and in 10⁻⁶/K, is:

| Run | Along a | Along b | Along c | Least principal value | Middle | Greatest |
| --- | --- | --- | --- | --- | --- | --- |
| Main | 16.2 | 41.2 | 25.2 | 4.3 | 28.0 | 70.5 |
| Repeated with other settings | 18.2 | 47.2 | 24.6 | 5.7 | 28.2 | 73.3 |

As a test, six supercells were drawn from the harmonic phonons' own distribution of displacements, with zero-point motion. This is the rms force that the harmonic constants miss in them, as a share of the whole, at the first of 100, 300 and 600 K where it passes 40%. A large share need not shift an element's mean frequency much.

| T (K) | All atoms of F1 | Na | Cl | Cu | Te |
| --- | --- | --- | --- | --- | --- |
| 300 | 47% | 56% | 46% | 51% | 34% |

No bar covers anharmonicity beyond the quasi-harmonic level or the functional's error. For F1 the route over volume gave too little to compare with, so the expansion's bar lacks the two theories' difference, which may be its largest part. For these phonons DFT's structure of F1 was relaxed afresh in the learned potential, which changed it by 2.3% in volume and up to 0.61 Å in an atom's place. The phonons are those of the result, which can differ from the search's structure too. With the force constants interpolated between the supercell's own wave vectors, F1 has imaginary modes down to 0.12i THz, which are left out of any sum that meets them. At q = (0, 1/8, 0) in the conventional cell's reciprocal axes, interpolation gives 0.11i THz, and a supercell that holds that wave vector gives 0.20 THz. So that mode is an artefact of the interpolation. In F1 47% of the rms force at 300 K isn't harmonic, so its values at that temperature and above are rough. No separate long-range electric term is added to the phonons, so the splitting of longitudinal from transverse optical modes is missing at Γ and rough near it. Values above room temperature assume that the phase survives.

## Thermal conductivity of the lattice of polymorph F1

The phonons here are calculated in the learned interatomic potential that was used for the structure search.

Phonons carry heat in two ways. Each mode travels as a particle until it is scattered, which gives κ = Σ c·v·v·τ/V from its heat capacity c, group velocity v and lifetime τ. Where branches lie closer together than their widths, heat also passes between them like a wave. That second part, the coherence, comes from the terms of the Green–Kubo formula that join two different branches at one wave vector, each weighted by a Lorentzian of their difference in frequency with the sum of their widths. It is negligible in simple crystals, but its share grows with temperature, and it can dominate in large or soft cells. Both need the modes' widths, and so the cubic part of the energy.

Polymorph F1's values are those of ordering F1-1 (P1, 15 atoms) alone. It stands for 100% of the weight at 300 K, which is its own and that of any other orderings that weren't calculated and are assigned to it. It is periodic, so disorder among the sites isn't included.

### Polymorph F1

The structure (15 atoms in the primitive cell) is at rest in the potential, and its harmonic constants come from a supercell of 240 atoms.

#### How anharmonic it is

Six supercells were drawn at each temperature from the harmonic phonons' own distribution of displacements, with zero-point motion and without modes under 0.3 THz. The measure is the rms of the force that the harmonic constants miss, over the rms of the whole force. Perturbation theory is taken here to be rough where that passes 0.4.

| T (K) | All atoms | Na | Cl | Cu | Te |
| --- | --- | --- | --- | --- | --- |
| 100 | 0.270 | 0.335 | 0.256 | 0.313 | 0.195 |
| 300 | 0.472 | 0.557 | 0.462 | 0.510 | 0.340 |
| 600 | 0.639 | 0.715 | 0.615 | 0.699 | 0.465 |

#### Third-order force constants

Each atom of the primitive cell was moved by ±0.03 Å along each axis, together with each atom within 6.21 Å of it, in a supercell of 105 atoms. That took 23,076 supercells. From the force F on a third atom, Φ = −[F(+,+) − F(+,−) − F(−,+) + F(−,−)]/(4h²), where h is the step. The constants were kept for the 14,361 ordered sets of three atoms, the first in the primitive cell, that all lie within that range of one another. They should not depend on the order of the three, and averaging over the orders changed them by 0.89%. They should also sum to zero over any one atom, since moving the whole crystal costs nothing. The cut-off breaks that rule slightly, and restoring it changed them by 1.01%.

#### Widths

A mode decays into two others, or merges with one, at a rate given by the golden rule, and its width is that rate over 2π. The sum runs over a mesh of 512 wave vectors, of which 260 are distinct, with tetrahedra for the conservation of energy. Natural isotopes add a width that doesn't depend on temperature. Widths here are full widths in THz, and a lifetime is τ = 1/(2π × width). These are the optical modes at Γ. The rule fails for a mode that is wider than its frequency, and overstates the isotopes' width in a flat branch. No separate long-range electric term is added to the phonons, so the splitting of longitudinal from transverse optical modes is missing at Γ and rough near it.

| Mode | THz | Width at 100 K | 300 K | 600 K | From isotopes | Lifetime at 300 K (ps) |
| --- | --- | --- | --- | --- | --- | --- |
| 4 | 0.90 | 0.0513 | 0.1750 | 0.3557 | 0.0002 | 0.908 |
| 5 | 1.13 | 0.0607 | 0.1933 | 0.3892 | 0.0005 | 0.821 |
| 6 | 1.38 | 0.0391 | 0.1301 | 0.2633 | 0.0007 | 1.22 |
| 7 | 1.44 | 0.0510 | 0.1724 | 0.3493 | 0.0004 | 0.921 |
| 8 | 1.53 | 0.0332 | 0.1079 | 0.2179 | 0.0006 | 1.47 |
| 9 | 1.62 | 0.0391 | 0.1321 | 0.2681 | 0.0005 | 1.20 |
| 10 | 1.64 | 0.0604 | 0.1999 | 0.4043 | 0.0007 | 0.794 |
| 11 | 1.70 | 0.0318 | 0.1101 | 0.2241 | 0.0007 | 1.44 |
| 12 | 1.81 | 0.0511 | 0.1658 | 0.3344 | 0.0006 | 0.956 |
| 13 | 2.00 | 0.0603 | 0.1932 | 0.3893 | 0.0017 | 0.817 |
| 14 | 2.10 | 0.0799 | 0.2516 | 0.5061 | 0.0003 | 0.632 |
| 15 | 2.21 | 0.1044 | 0.3199 | 0.6417 | 0.0006 | 0.497 |
| 16 | 2.45 | 0.0848 | 0.2757 | 0.5568 | 0.0017 | 0.574 |
| 17 | 2.62 | 0.0893 | 0.2842 | 0.5723 | 0.0008 | 0.558 |
| 18 | 2.97 | 0.1328 | 0.4270 | 0.8608 | 0.0034 | 0.370 |
| 19 | 3.03 | 0.1212 | 0.3764 | 0.7562 | 0.0020 | 0.421 |
| 20 | 3.32 | 0.1399 | 0.4481 | 0.9030 | 0.0052 | 0.351 |
| 21 | 3.45 | 0.1395 | 0.4403 | 0.8857 | 0.0032 | 0.359 |
| 22 | 3.52 | 0.1230 | 0.3911 | 0.7877 | 0.0042 | 0.403 |
| 23 | 3.80 | 0.0907 | 0.2830 | 0.5688 | 0.0048 | 0.553 |
| 24 | 4.29 | 0.1225 | 0.3818 | 0.7678 | 0.0214 | 0.395 |
| 25 | 4.35 | 0.1468 | 0.4560 | 0.9163 | 0.0045 | 0.346 |
| 26 | 4.62 | 0.2594 | 0.7726 | 1.5452 | 0.0014 | 0.206 |
| 27 | 4.70 | 0.2155 | 0.6487 | 1.2990 | 0.0001 | 0.245 |
| 28 | 4.74 | 0.2793 | 0.8342 | 1.6691 | 0.0051 | 0.190 |
| 29 | 4.96 | 0.1996 | 0.6148 | 1.2342 | 0.0058 | 0.256 |
| 30 | 5.05 | 0.2030 | 0.6052 | 1.2111 | 0.0071 | 0.260 |
| 31 | 5.21 | 0.1999 | 0.5904 | 1.1799 | 0.0041 | 0.268 |
| 32 | 5.54 | 0.2293 | 0.6865 | 1.3739 | 0.0079 | 0.229 |
| 33 | 5.82 | 0.1539 | 0.4693 | 0.9413 | 0.0253 | 0.322 |
| 34 | 6.14 | 0.2454 | 0.7271 | 1.4539 | 0.0035 | 0.218 |
| 35 | 6.38 | 0.3512 | 1.0563 | 2.1158 | 0.0419 | 0.145 |
| 36 | 6.40 | 0.3104 | 0.9215 | 1.8434 | 0.0192 | 0.169 |
| 37 | 6.83 | 0.2637 | 0.7656 | 1.5274 | 0.0306 | 0.200 |
| 38 | 7.17 | 0.3797 | 1.0660 | 2.1183 | 0.0865 | 0.138 |
| 39 | 7.49 | 0.3673 | 1.0190 | 2.0218 | 0.0982 | 0.142 |
| 40 | 7.99 | 0.2700 | 0.7039 | 1.3862 | 0.1842 | 0.179 |
| 41 | 8.26 | 0.2682 | 0.7060 | 1.3916 | 0.1490 | 0.186 |
| 42 | 8.58 | 0.1061 | 0.2727 | 0.5363 | 0.1414 | 0.384 |
| 43 | 8.75 | 0.0872 | 0.2229 | 0.4380 | 0.0972 | 0.497 |
| 44 | 9.56 | 0.0367 | 0.0902 | 0.1763 | 0.0000 | 1.76 |
| 45 | 11.44 | 0.0494 | 0.1037 | 0.1981 | 0.0000 | 1.53 |

Over the whole mesh at 300 K, with the branches numbered by frequency and the means weighted by heat capacity:

| Branch | Mean THz | Heat capacity (kJ/(m³ K)) | Mean speed (km/s) | Mean width (THz) | Particle conductivity (mW/(m K)) |
| --- | --- | --- | --- | --- | --- |
| 1 | 0.64 | 39.0 | 0.865 | 0.0960 | 36.5 |
| 2 | 0.80 | 39.5 | 0.745 | 0.0858 | 41.9 |
| 3 | 0.96 | 39.5 | 0.544 | 0.1028 | 26.2 |
| 4 | 1.07 | 39.5 | 0.413 | 0.1154 | 5.8 |
| 5 | 1.18 | 39.5 | 0.351 | 0.1346 | 2.6 |
| 6 | 1.30 | 39.5 | 0.313 | 0.1327 | 2.0 |
| 7 | 1.39 | 39.5 | 0.269 | 0.1229 | 1.5 |
| 8 | 1.48 | 39.4 | 0.279 | 0.1242 | 1.6 |
| 9 | 1.55 | 39.4 | 0.265 | 0.1486 | 1.3 |
| 10 | 1.64 | 39.4 | 0.284 | 0.1357 | 1.6 |
| 11 | 1.75 | 39.4 | 0.270 | 0.1679 | 1.1 |
| 12 | 1.87 | 39.3 | 0.285 | 0.1762 | 1.1 |
| 13 | 2.00 | 39.3 | 0.287 | 0.1871 | 1.1 |
| 14 | 2.17 | 39.2 | 0.275 | 0.3118 | 0.6 |
| 15 | 2.30 | 39.2 | 0.239 | 0.2714 | 0.6 |
| 16 | 2.45 | 39.1 | 0.271 | 0.3064 | 0.6 |
| 17 | 2.69 | 39.0 | 0.322 | 0.3123 | 0.9 |
| 18 | 2.91 | 38.9 | 0.393 | 0.3498 | 1.1 |
| 19 | 3.09 | 38.8 | 0.337 | 0.3224 | 0.9 |
| 20 | 3.28 | 38.7 | 0.330 | 0.4425 | 0.7 |
| 21 | 3.48 | 38.6 | 0.402 | 0.4865 | 0.8 |
| 22 | 3.61 | 38.5 | 0.277 | 0.4424 | 0.5 |
| 23 | 3.86 | 38.4 | 0.458 | 0.4298 | 1.2 |
| 24 | 4.14 | 38.2 | 0.372 | 0.4567 | 0.7 |
| 25 | 4.32 | 38.1 | 0.315 | 0.4403 | 0.6 |
| 26 | 4.53 | 37.9 | 0.360 | 0.4824 | 0.6 |
| 27 | 4.78 | 37.7 | 0.218 | 0.5891 | 0.2 |
| 28 | 4.91 | 37.6 | 0.291 | 0.7792 | 0.3 |
| 29 | 5.04 | 37.5 | 0.267 | 0.6575 | 0.3 |
| 30 | 5.16 | 37.4 | 0.316 | 0.6656 | 0.4 |
| 31 | 5.45 | 37.2 | 0.493 | 0.7205 | 0.9 |
| 32 | 5.63 | 37.0 | 0.362 | 0.7085 | 0.5 |
| 33 | 5.93 | 36.8 | 0.479 | 0.5584 | 0.9 |
| 34 | 6.25 | 36.5 | 0.277 | 0.8034 | 0.2 |
| 35 | 6.37 | 36.4 | 0.279 | 0.8395 | 0.2 |
| 36 | 6.57 | 36.2 | 0.384 | 1.2036 | 0.3 |
| 37 | 6.76 | 36.0 | 0.342 | 0.9429 | 0.3 |
| 38 | 7.21 | 35.5 | 0.202 | 0.8144 | 0.1 |
| 39 | 7.50 | 35.2 | 0.203 | 1.2299 | 0.1 |
| 40 | 8.01 | 34.6 | 0.159 | 1.0167 | 0.1 |
| 41 | 8.31 | 34.3 | 0.181 | 0.9893 | 0.1 |
| 42 | 8.62 | 33.9 | 0.274 | 0.4497 | 0.3 |
| 43 | 8.78 | 33.7 | 0.293 | 0.3263 | 0.6 |
| 44 | 9.69 | 32.6 | 0.381 | 0.3001 | 1.1 |
| 45 | 11.48 | 30.1 | 0.093 | 0.4514 | 0.0 |

The heat capacity comes to 1.69 MJ/(m³ K), and the last column to 0.141 W/(m K). The mean mode moves at 0.34 km/s and has a width of 0.45 THz, against a mean spacing between branches of 11.53/45 = 0.26 THz. Weighted by the particle conductivity, the median speed is 1.35 km/s, the median lifetime 3.2 ps and the median mean free path 4.6 nm.

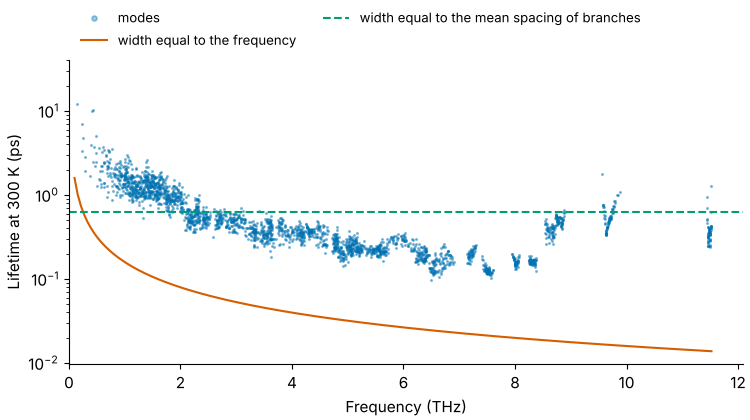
The lifetimes at 300 K of 2,500 modes of F1, picked at random from the mesh's distinct wave vectors. Modes below the dashed line overlap their neighbours, as do some above it where branches crowd. Below the solid line a mode would hardly oscillate, and none of those drawn lies there.

#### The conductivity

Conductivities are in W/(m K). x, y and z are the Cartesian axes in which the conventional cell's unit vectors are a = (1.000, 0.000, −0.001), b = (−0.125, 0.992, 0.001), c = (−0.275, −0.294, 0.916).

| T (K) | xx | yy | zz | yz | xz | xy | Mean as particles | Mean between branches | Mean in total | Width ÷ frequency, capped at 100%, mean by heat capacity |
| --- | --- | --- | --- | --- | --- | --- | --- | --- | --- | --- |
| 50 | 1.102 | 0.985 | 0.947 | −0.089 | −0.198 | −0.183 | 0.964 | 0.047 | 1.011 | 1.6% |
| 100 | 0.608 | 0.530 | 0.532 | −0.045 | −0.113 | −0.070 | 0.437 | 0.120 | 0.556 | 3.6% |
| 150 | 0.495 | 0.420 | 0.434 | −0.034 | −0.094 | −0.039 | 0.285 | 0.165 | 0.450 | 5.5% |
| 200 | 0.450 | 0.375 | 0.394 | −0.029 | −0.087 | −0.025 | 0.212 | 0.194 | 0.406 | 7.3% |
| 300 | 0.415 | 0.339 | 0.361 | −0.024 | −0.080 | −0.011 | 0.141 | 0.231 | 0.372 | 10.9% |
| 400 | 0.404 | 0.327 | 0.348 | −0.021 | −0.077 | −0.003 | 0.106 | 0.254 | 0.360 | 14.5% |
| 500 | 0.400 | 0.324 | 0.343 | −0.019 | −0.075 | 0.003 | 0.085 | 0.271 | 0.355 | 18.2% |
| 600 | 0.400 | 0.324 | 0.340 | −0.018 | −0.073 | 0.008 | 0.071 | 0.284 | 0.355 | 21.8% |
| 750 | 0.403 | 0.329 | 0.338 | −0.016 | −0.072 | 0.014 | 0.057 | 0.300 | 0.357 | 27.2% |
| 900 | 0.408 | 0.335 | 0.338 | −0.015 | −0.071 | 0.020 | 0.047 | 0.313 | 0.360 | 32.6% |

At 300 K the principal values are 0.290, 0.353 and 0.473, and the terms between branches give 62% of the mean. From 300 to 600 K the mean goes as T to the power −0.07, where particles with a classical heat capacity would give −1. The value at 50 K hangs on few modes, and is the least sure.

With the heat capacity C, the mean conductivity gives the diffusivity κ/C, which sets how fast a change of temperature spreads, and the effusivity √(κC), which sets how much heat a surface takes up.

| T (K) | κ (W/(m K)) | C (MJ/(m³ K)) | Diffusivity (mm²/s) | Effusivity (W √s/(m² K)) |
| --- | --- | --- | --- | --- |
| 100 | 0.556 | 1.25 | 0.446 | 830 |
| 300 | 0.372 | 1.69 | 0.220 | 790 |
| 600 | 0.355 | 1.76 | 0.202 | 790 |

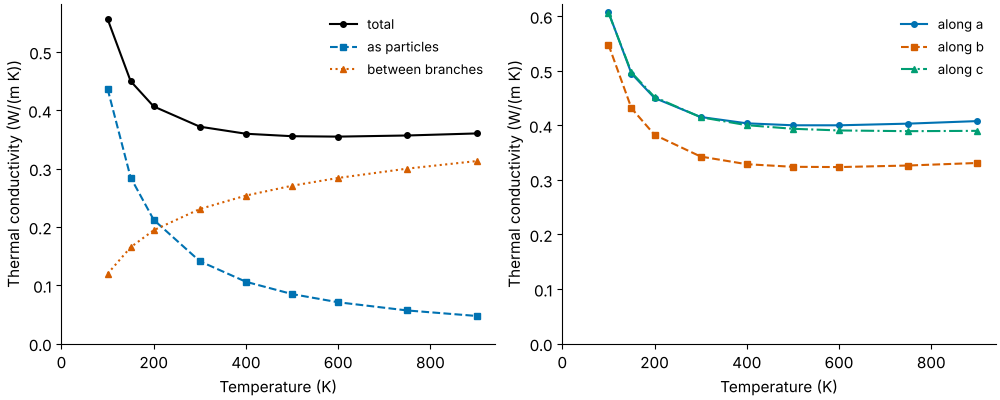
The lattice's thermal conductivity of F1, from the first run (on a mesh, with Lorentzian lines), as the mean over directions with its two parts (left), and in total along the conventional cell's axes (right).

#### Which phonons carry it

| Frequency (THz) | Particle conductivity at 300 K (mW/(m K)) |
| --- | --- |
| 0.00 to 0.58 | 65.0 |
| 0.58 to 1.15 | 46.0 |
| 1.15 to 1.73 | 10.3 |
| 1.73 to 2.31 | 4.1 |
| 2.31 to 2.88 | 2.1 |
| 2.88 to 3.46 | 2.6 |
| 3.46 to 4.04 | 2.2 |
| 4.04 to 4.61 | 1.9 |
| 4.61 to 5.19 | 1.1 |
| 5.19 to 5.76 | 1.5 |
| 5.76 to 6.34 | 1.2 |
| 6.34 to 6.92 | 0.8 |
| 6.92 to 7.49 | 0.1 |
| 7.49 to 8.07 | 0.1 |
| 8.07 to 8.65 | 0.3 |
| 8.65 to 9.22 | 0.7 |
| 9.22 to 9.80 | 0.9 |
| 9.80 to 10.38 | 0.2 |
| 10.38 to 10.95 | 0.0 |
| 10.95 to 11.53 | 0.0 |

| Mean free path up to (nm) | Share of the particle conductivity |
| --- | --- |
| 0.060 | 0.7% |
| 0.12 | 2.9% |
| 0.24 | 9.8% |
| 0.48 | 17.9% |
| 0.96 | 26.4% |
| 1.9 | 34.6% |
| 3.9 | 45.8% |
| 7.7 | 63.5% |
| 15 | 76.1% |

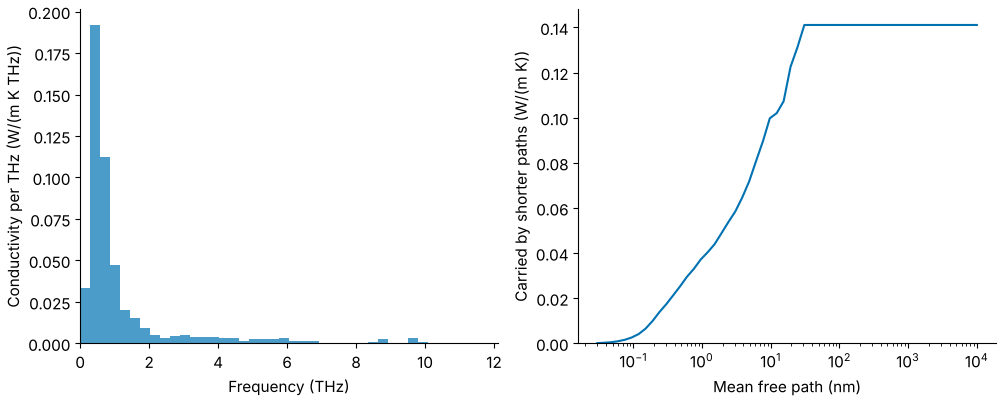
Which phonons of F1 carry the particle part of the conductivity at 300 K, by frequency (left) and accumulated over mean free path (right). Half of it comes from under 0.6 THz, and half from paths shorter than 4.6 nm.

Walls a distance L apart add a rate of about v/L to each mode. This is the mean conductivity with them, taking the terms between branches as unchanged, beside that of an isotopically pure crystal.

| T (K) | Large crystal | L = 10 nm | L = 30 nm | L = 100 nm | L = 1,000 nm | No isotopes |
| --- | --- | --- | --- | --- | --- | --- |
| 100 | 0.556 | 0.316 | 0.398 | 0.477 | 0.545 | 0.561 |
| 300 | 0.372 | 0.325 | 0.347 | 0.362 | 0.371 | 0.374 |
| 600 | 0.355 | 0.339 | 0.347 | 0.352 | 0.354 | 0.356 |

#### Convergence

At 300 K, as means over directions in W/(m K):

| Run | Wave vectors | Range of the constants (Å) | As particles | Between branches | Total |
| --- | --- | --- | --- | --- | --- |
| Main | 512 | 6.21 | 0.141 | 0.231 | 0.372 |
| Coarser mesh | 216 | 6.21 | 0.130 | 0.231 | 0.361 |
| Coarser mesh and shorter range | 216 | 5.09 | 0.121 | 0.232 | 0.353 |

The runs' differences give an error bar on the mean at 300 K. Where the finer mesh gives more, what a mesh misses is taken to go as its spacing.

| Source | Arithmetic | Change (W/(m K)) |
| --- | --- | --- |
| Mesh, carried on to an endless one | (0.372 − 0.361)/(∛(512/216) − 1) | 0.033 |
| Range of the constants | 0.353 − 0.361 | −0.008 |

The root of the sum of their squares is 0.034 W/(m K).

A finite mesh misses the longest sound waves, and relaxation times treat collisions that keep the crystal momentum as if they resisted the flow. Both tend to make the value too low, and leaving out four-phonon scattering and defects makes it too high.

### The polymorph's values

At 300 K the mean is 0.37 ± 0.03 W/(m K). That bar is the mean's alone, and covers the mesh and the range of the third-order constants, but those constants weren't tested against DFT for F1. It doesn't cover the harmonic supercell's size, four-phonon scattering, the shift of frequencies with temperature or defects, which may matter more.

At 300 K F1 conducts 0.415, 0.343 and 0.415 W/(m K) along its conventional axes a, b and c. Half of its particle part comes from mean free paths under 4.6 nm, and grains of 30 nm would bring the mean down to 0.347 W/(m K).

In F1 the modes' widths at 300 K average 11% of their frequencies, counting none as over 100%, and modes wider than their frequency hold 0.0% of the heat capacity. The theory takes the widths to be small, so the value is far rougher than its bar. For these phonons DFT's structure of F1 was relaxed afresh in the learned potential, which changed it by 2.3% in volume and up to 0.61 Å in an atom's place. The phonons are those of the result, which can differ from the search's structure too. With the force constants interpolated between the supercell's own wave vectors, F1 has imaginary modes down to 0.12i THz, which are left out of any sum that meets them. At q = (0, 1/8, 0) in the conventional cell's reciprocal axes, interpolation gives 0.11i THz, and a supercell that holds that wave vector gives 0.20 THz. So that mode is an artefact of the interpolation. In F1 47% of the rms force at 300 K isn't harmonic, so its values at that temperature and above are rough. No separate long-range electric term is added to the phonons, so the splitting of longitudinal from transverse optical modes is missing at Γ and rough near it. The values are for a perfect crystal, and assume that the phase survives at each temperature.

The terms between branches here have Lorentzian lines, which overstate the pairs of modes that lie far apart in frequency. A rough test took the modes as damped oscillators instead, with 16 wave vectors, a small supercell and the widths found before. At 300 K it lowers the mean conductivity of F1 by 10%, or 13% in the worst direction. So the values with Lorentzians are probably too high by about that much, which their bars don't cover.

Further known sources of error: the Lorentzian lines, which overstate the terms between branches.

